# Simulated properties of GdMnSbO5, polymorph F2

The nominal charges in GdMnSbO5 are Gd +3, Mn +2, Sb +5 and O -2. A structure search gave the polymorphs and their orderings their names. “The learned potential” is the interatomic potential of that search. Our DFT code, like VASP, is a plane-wave DFT code. r²SCAN+EpsX is a hybrid whose share of exact exchange is set by the crystal's calculated ε∞. These logs supplement a report on the compound, whose other calculations supply the inputs that aren't derived here.

F2-1, one ordering of polymorph F2, as partly relaxed in r²SCAN+rVV10 with no U, in fractional coordinates:
P21/c; a 5.402, b 5.679, c 13.578, α 90.0, β 112.1, γ 90.0
Gd 4e 0.226 0.763 0.748
Mn 4e 0.925 0.803 0.921
Sb 4e 0.407 0.184 0.408
O 4e 0.628 0.632 0.244
O 4e 0.749 0.335 0.431
O 4e 0.415 0.150 0.557
O 4e 0.077 0.977 0.361
O 4e 0.833 0.546 0.636
Gd has 8 O at 2.27–2.70 Å; Mn has 6 O at 2.09–2.36 Å; Sb has 6 O at 1.95–2.10 Å.
By those neighbours, the Gd polyhedra share corners and edges with one another and form sheets; the Mn polyhedra share edges with one another and form isolated groups; the Sb polyhedra share edges with one another and form isolated groups. All the bonds between cations and anions together form a three-dimensional network.

A calculation below may use another cell or other axes, or relax the structure again.

## Magnetism of GdMnSbO5, polymorph F2

These runs look for the magnetic ground state. They fix a Hubbard U, try several fillings of the open shells, and go on to compare spin orders where there are any to compare.

Starting structure, polymorph F2 (state F2-1), from a relaxation in r²SCAN+rVV10 that didn't meet its tolerances
atoms  volume (Å³ an atom)
32     12.065

Our DFT code, linear response in r²SCAN+U, polymorph F2, in a first state, with U in = Gd 4.0 eV, Mn 4.0 eV, cell repeated 2×1×1
Crystal: 64 atoms, lattice volume = 772.177 Å³
Mn (atom 20 and its equivalents): n₀ = 5.1816, χ₀ = -0.0430 eV⁻¹, χ = -0.0373 eV⁻¹, U = 3.536 eV
Gd (atom 28 and its equivalents): n₀ = 7.0404, χ₀ = -0.0106 eV⁻¹, χ = -0.0103 eV⁻¹, U = 2.776 eV

Mean energy of the shell's filled levels (eV), polymorph F2, and the U at which r²SCAN+U meets HSE06: U in + (HSE06 − at U in) / (at U in + 1 − at U in)
element  measured from                      HSE06   at U in  at U in + 1  U (eV)
Gd       the mean of the filled O p levels  -1.236  -1.678   -2.206       3.16

Our DFT code, linear response in r²SCAN+U, polymorph F2, in the lowest state of the search below, with U in = Gd 3.16 eV, Mn 3.54 eV, cell repeated 2×1×1
Crystal: 64 atoms, lattice volume = 772.177 Å³
Mn (atom 20 and its equivalents): n₀ = 5.1876, χ₀ = -0.0456 eV⁻¹, χ = -0.0391 eV⁻¹, U = 3.621 eV
Mn (atom 21 and its equivalents): n₀ = 5.1876, χ₀ = -0.0456 eV⁻¹, χ = -0.0391 eV⁻¹, U = 3.620 eV
Gd (atom 28 and its equivalents): n₀ = 7.0445, χ₀ = -0.0122 eV⁻¹, χ = -0.0118 eV⁻¹, U = 3.042 eV
Gd (atom 30 and its equivalents): n₀ = 7.0445, χ₀ = -0.0122 eV⁻¹, χ = -0.0118 eV⁻¹, U = 3.042 eV

Mean energy of the shell's filled levels (eV), polymorph F2, and the U at which r²SCAN+U meets HSE06: U in + (HSE06 − at U in) / (at U in + 1 − at U in)
element  measured from                      HSE06   at U in  at U in + 1  U (eV)
Gd       the mean of the filled O p levels  -1.236  -1.227   -1.763       3.18

U by element, polymorph F2. The U used comes from the state before the last search, as the mean over that element's sites, and the last column is how far it moves when recalculated in that search's lowest state
element  U used (eV)  from              change (eV)
Gd       3.16         matched to HSE06  0.02
Mn       3.54         linear response   0.08

Occupation-matrix control in r²SCAN+U, polymorph F2, Mn with 5 electrons: 5 of 5 starts converged (the shell has 1 high-spin filling), and the lowest 5 are listed
start                        above lowest (eV an ion)  gap (eV)  moments (μB)
↑ z2 xz yz x2-y2 xy, ↓ none  0.0000                    2.15      Mn |m| 4.20 to 4.20 Gd |m| 6.88 to 6.88
↑ xz yz xy, ↓ yz xy          2.3547                    2.33      Mn |m| 0.86 to 0.86 Gd |m| 6.88 to 6.88
↑ xz yz xy, ↓ xz yz          2.3547                    2.33      Mn |m| 0.86 to 0.86 Gd |m| 6.88 to 6.88
↑ z2 xz yz xy, ↓ yz          2.4179                    1.12      Mn |m| 2.59 to 2.59 Gd |m| 6.88 to 6.88
↑ z2 xz yz xy, ↓ xy          2.4260                    1.42      Mn |m| 2.58 to 2.58 Gd |m| 6.88 to 6.88

Occupation-matrix control in r²SCAN+U, polymorph F2, Gd with 7 electrons: 1 of 1 starts converged (its two orbital bases give 1 distinct high-spin filling), and the lowest 1 are listed
start                                              above lowest (eV an ion)  gap (eV)  moments (μB)
↑ x3 y3 z3 x(y2-z2) y(z2-x2) z(x2-y2) xyz, ↓ none  0.0000                    2.15      Mn |m| 4.20 to 4.20 Gd |m| 6.88 to 6.88

U-ramping in r²SCAN+U, polymorph F2
share of U  E (eV)        gap (eV)
0           -90393.47336  1.213
0.1         -90393.20214  1.33
0.2         -90392.93958  1.443
0.4         -90392.43877  1.657
0.6         -90391.9679   1.851
0.8         -90391.52435  2.012
1           -90391.10584  2.153

The routes to the ground state at that U, polymorph F2. Each is named for its start, which the run is free to leave. The fillings tried have the nominal charge's count of electrons, or one within an electron of it. Where none of them beat the state that the search began with, an element's lowest filling is that state's
route                          E (eV)        gap (eV)  moments (μB)
lowest of all                  -90391.18095  2.385     Mn +4.20,-4.20,+4.20,-4.20 Gd +6.88,+6.88,+6.88,+6.88
each element's lowest filling  -90391.10584  2.153     Mn +4.20,+4.20,+4.20,+4.20 Gd +6.88,+6.88,+6.88,+6.88
Our code's search              -90391.18095  2.385     Mn +4.20,-4.20,+4.20,-4.20 Gd +6.88,+6.88,+6.88,+6.88
U-ramping                      -90391.10584  2.153     Mn +4.20,+4.20,+4.20,+4.20 Gd +6.88,+6.88,+6.88,+6.88

The state that goes on, after relaxation of the cell and atoms in r²SCAN+U+D4, polymorph F2
state      atoms  volume (Å³ an atom)  space group  E (eV)        gap (eV)  moments (μB)
filling 1  32     12.197               P2_1/c       -90394.78574  2.294     Mn +4.24,+4.24,+4.24,+4.24 Gd +6.88,+6.88,+6.88,+6.88

The primitive cell to which the supercells and wavevectors below refer, and its spins, polymorph F2
a =   5.4201   0.0001  -0.0007  (Å; length 5.420)
b =   0.0001   5.7029   0.0000  (Å; length 5.703)
c =   0.3062   0.0001  12.6264  (Å; length 12.630)
element  fractional position   moment (μB)
Mn       0.5030 0.3039 0.4206  +4.24
Mn       0.9975 0.8039 0.0790  +4.24
Mn       0.0031 0.1968 0.9207  +4.24
Mn       0.4975 0.6967 0.5790  +4.24
Gd       0.9782 0.2640 0.2479  +6.88
Gd       0.4782 0.2367 0.7478  +6.88
Gd       0.0223 0.7367 0.7518  +6.88
Gd       0.5223 0.7640 0.2518  +6.88

Collinear spin orders in r²SCAN+U, polymorph F2: the lowest 14 of 38, each against parallel spins in its own supercell (rows of the matrix on the primitive cell)
supercell    spins             above parallel (meV a primitive cell)  gap (eV)
100/010/001  uuddduud          -80.172                                2.52
100/020/001  dddududuuuudddud  -75.466                                2.58
101/011/002  duuuuddduddddudu  -72.002                                2.58
110/020/001  dduudduuuudduudd  -71.146                                2.56
101/010/002  duduududdudududu  -71.094                                2.58
100/010/001  ududdddd          -70.016                                2.55
100/010/001  udududdu          -69.997                                2.58
100/020/001  uddduuuuduuudddd  -69.244                                2.59
100/010/001  uudduudd          -68.298                                2.50
101/010/002  udududdddududduu  -67.184                                2.51
101/010/002  uudduuuuuudddddd  -66.765                                2.49
100/010/001  uudduuuu          -66.490                                2.46
110/020/001  udududdududuuddu  -66.384                                2.56
101/010/002  ududdduududududd  -66.026                                2.50

The order that is called the lowest from here on, polymorph F2
uuddduud in 100/010/001

Orders of polymorph F2 that are left out of that ranking and of the fit
supercell    spins             above parallel (meV a primitive cell)  why
100/010/001  ududdduu          -75.348                                It lies far off the others' fit, as when an f shell's orbitals turn.
100/010/001  uddududu          -26.910                                It lies far off the others' fit, as when an f shell's orbitals turn.
100/010/001  ududuudd          -68.290                                It lies far off the others' fit, as when an f shell's orbitals turn.
100/010/001  udduudud          -14.834                                It lies far off the others' fit, as when an f shell's orbitals turn.
100/020/001  uuuduududdduddud  -59.429                                It lies far off the others' fit, as when an f shell's orbitals turn.
100/020/001  uududuudddududdu  -24.436                                It lies far off the others' fit, as when an f shell's orbitals turn.
110/020/001  uddududdduududuu  -29.944                                It lies far off the others' fit, as when an f shell's orbitals turn.
101/011/002  duddddduuduuuuud  -21.985                                It lies far off the others' fit, as when an f shell's orbitals turn.

Heisenberg fit, E = −Σ J s·s′ over pairs of unit spins within 7.0 Å, polymorph F2: 38 orders, rms energy 52.417 meV, rms miss of an order that is left out 0.408 meV
pair   distance (Å)  pairs a cell  J (meV)  error (meV)
Gd–Gd  3.77–3.77     4             -0.157   0.013
Gd–Gd  4.10–4.10     4             -0.053   0.013
Gd–Gd  5.42–5.42     4             0.010    0.012
Gd–Gd  5.70–5.70     4             0.004    0.011
Gd–Gd  6.81–6.95     14            0.001    0.004
Gd–Mn  3.34–3.38     8             -1.190   0.010
Gd–Mn  3.63–3.75     8             -0.146   0.010
Gd–Mn  4.15–4.15     4             0.296    0.028
Gd–Mn  5.46–5.66     5             0.108    0.020
Gd–Mn  5.66–5.85     7             -0.058   0.019
Gd–Mn  6.04–6.04     4             0.031    0.018
Gd–Mn  6.34–6.43     12            -0.129   0.007
Gd–Mn  6.54–6.74     16            0.002    0.005
Gd–Mn  6.80–6.95     16            -0.007   0.013
Mn–Mn  3.00–3.00     2             -11.658  0.025
Mn–Mn  4.00–4.00     2             -0.395   0.026
Mn–Mn  5.42–5.42     4             -0.206   0.013
Mn–Mn  5.70–5.90     12            -0.363   0.006
Mn–Mn  6.18–6.21     4             -0.584   0.012
Mn–Mn  6.72–6.84     8             -0.046   0.008
Mn–Mn  6.96–6.96     4             -0.251   0.011

Our DFT code, HSE06, polymorph F2, the lowest order, run in supercell 100/020/001
Crystal: 64 atoms, lattice volume = 780.578 Å³
Magnetization: 0.0000 μB (312.0000 up, 312.0000 down)
Absolute magnetization: 95.8280 μB (∫|ρ↑−ρ↓|, with the PAW one-centre terms)
E sigma→0 (E₀):  -180506.581347 eV

Our DFT code, HSE06, polymorph F2, a rival (dddududuuuudddud in 100/020/001), run in supercell 100/020/001
Crystal: 64 atoms, lattice volume = 780.578 Å³
Magnetization: -14.0000 μB (305.0000 up, 319.0000 down)
Absolute magnetization: 95.6850 μB (∫|ρ↑−ρ↓|, with the PAW one-centre terms)
E sigma→0 (E₀):  -180506.563805 eV

That rival above the lowest order, polymorph F2. It is the closest among the orders that fit one supercell with the lowest, kept their moments before the hybrid and differ from it in the fitted pairs' alignments. The hybrid's difference is rounded to a hundredth of a meV
functional  meV a primitive cell
r²SCAN+U    4.706
HSE06       8.770

Classical Monte Carlo on the fitted couplings, without anisotropy, polymorph F2. The order parameter m is the root of the spins' share in their strongest wavevector, and the other columns are the largest cell's. χ is from the net moment's mean square with nothing subtracted, so in a cell with a net moment it grows with the cell
T (K)  m, 256 spins  m, 1536 spins  m, 3200 spins  C (k_B a spin)  χ (μB/T a spin)  net moment / saturation  wavevector
2.56   0.887         0.882          0.872          0.99            0.261            0.005                    0 0 0
3.4    0.851         0.838          0.830          0.93            0.292            0.006                    0 0 0
4.51   0.785         0.778          0.762          1.18            0.294            0.007                    0 0 0
5.58   0.717         0.715          0.685          1.27            0.298            0.008                    0 0 0
7.41   0.570         0.523          0.511          1.61            0.332            0.010                    0 0 0
9.83   0.406         0.202          0.152          0.99            0.302            0.011                    0 0.1 0
12.2   0.345         0.162          0.120          0.66            0.301            0.012                    0 0.3 0
16.1   0.318         0.150          0.108          0.46            0.234            0.012                    0 0.3 0.25
20     0.309         0.142          0.103          0.43            0.211            0.013                    0 0.4 0

Peaks in that Monte Carlo, polymorph F2
spins  peak of m's variance (K)  maximum of smoothed C (K)  its height (k_B a spin)
256    7.58                      8.53                       1.41
1536   7.95                      7.41                       1.69
3200   8.03                      7.95                       1.89
peak of m's variance for 8 sets of couplings drawn from the fit's errors, each cooled through half as many temperatures, 256 spins (K): 6.75, 7.62, 7.9, 6.7, 8.27, 7.06, 8.54, 8.15
their standard deviation (K): 0.71
m at the lowest temperature (1.56 K), from the smallest cell to the largest: 0.933, 0.929, 0.928
the largest cell's strongest wavevector at the 26 temperatures below the peak: 0 0 0 at 26
its highest m there: 0.928

The lowest order after its own relaxation in r²SCAN+U+D4, polymorph F2
state         atoms  volume (Å³ an atom)  space group  E (eV)        gap (eV)  moments (μB)
lowest order  32     12.191               P2_1/c       -90394.86908  2.524     Mn +4.23,+4.23,-4.23,-4.23 Gd -6.88,+6.88,+6.88,-6.88



Our DFT code, the lowest of the runs with spin–orbit coupling, polymorph F2. Fully relativistic potentials give this energy a zero of its own
Magnetization: |M| = 0.0000 μB,  M = (-0.0000, +0.0000, +0.0000) μB
E sigma→0 (E₀):  -90267.526470 eV
--- Hubbard shell moments (per corrected site; Tr N in electrons; μ in μ_B) ---
  shell 0 (Mn): Tr N=5.1829  μ_S=(+0.3865, -0.0014, +4.7384)  μ_L=(+0.0001, +0.0000, +0.0004)  μ=(+0.3866, -0.0014, +4.7387)
  shell 1 (Mn): Tr N=5.1829  μ_S=(+0.3865, -0.0014, +4.7384)  μ_L=(+0.0001, -0.0000, +0.0004)  μ=(+0.3866, -0.0014, +4.7387)
  shell 2 (Mn): Tr N=5.1829  μ_S=(-0.3865, +0.0014, -4.7384)  μ_L=(-0.0001, +0.0000, -0.0004)  μ=(-0.3866, +0.0014, -4.7387)
  shell 3 (Mn): Tr N=5.1829  μ_S=(-0.3865, +0.0014, -4.7384)  μ_L=(-0.0001, -0.0000, -0.0004)  μ=(-0.3866, +0.0014, -4.7387)
  shell 4 (Gd): Tr N=7.0447  μ_S=(-0.5625, +0.0021, -6.8965)  μ_L=(-0.0012, -0.0001, -0.0144)  μ=(-0.5637, +0.0019, -6.9109)
  (the other shells' lines are left out)

Our DFT code, high-frequency dielectric tensor by linear response in HSE06, polymorph F2, and the hybrid's share of exact exchange
  4.154    0.000    0.026
  0.000    3.989    0.000
  0.026    0.000    3.979
3 / trace = 3 / 12.121 = 0.247
Our DFT code warned that the k-mesh looks too coarse for this response.

On the structure relaxed in r2SCAN+EpsX+D4, polymorph F2 (32 atoms, P2_1/c, 11.885 Å³ an atom). The gaps are between the points of a coarse k-mesh, and so are upper limits
method and order                E (eV)        gap (eV)  net moment (μB)  moments (μB)
r2SCAN+EpsX+D4, lowest order    -90378.90624  4.45      0.0              Mn +4.23,+4.23,-4.23,-4.23 Gd -6.89,+6.89,+6.89,-6.89
r2SCAN+EpsX+D4, parallel spins  -90378.78628  4.199     48.0             Mn +4.23,+4.23,+4.23,+4.23 Gd +6.89,+6.89,+6.89,+6.89
HSE06+D4, lowest order          -90261.77005  3.221     0.0              Mn +4.19,+4.19,-4.19,-4.19 Gd -6.86,+6.86,+6.86,-6.86

The lowest order's own cell after that relaxation, and its moments over 0.3 μB, polymorph F2
a =   5.3728  -0.0000   0.0038  (Å; length 5.373)
b =  -0.0000   5.6527  -0.0000  (Å; length 5.653)
c =   0.3140  -0.0000  12.5232  (Å; length 12.527)
element  fractional position   moment (μB)
Mn       0.5035 0.3080 0.4219  +4.23
Mn       0.9970 0.8080 0.0778  +4.23
Mn       0.0035 0.1927 0.9219  -4.23
Mn       0.4970 0.6927 0.5778  -4.23
Gd       0.9783 0.2663 0.2481  -6.89
Gd       0.4783 0.2343 0.7481  +6.89
Gd       0.0222 0.7343 0.7516  +6.89
Gd       0.5222 0.7663 0.2516  -6.89

### Limits

An order is the lowest only among the collinear ones that were tried, and on the one state of the open shells that they started from. Any temperature is for classical spins with fitted couplings. For an open f shell that isn't half filled, those leave out the shell's large anisotropy, and the temperature is no prediction.

## Charges and bonding of GdMnSbO5 in polymorph F2

Values are for ordering F2-1 (P21/c) alone. It stands for 100% of this polymorph's weight at 300 K, which includes any orderings that have no DFT of their own.

Bader's analysis divides space at the surfaces across which the electron density has no gradient, so that each nucleus has a basin. The basins were found in the density of all electrons, rebuilt from the projector-augmented waves, with the weights of Yu and Trinkle in critic2. The smooth valence density was then added up in them, since a grid can't resolve the cusps at the nuclei.

The cell has 32 atoms, and these vectors in Å, which fix the axes x, y and z and all fractional coordinates: a₁ = (5.4022, 0.0000, -0.0006); a₂ = (0.0000, 5.6791, 0.0000); a₃ = (0.3053, 0.0000, 12.5847). The density is that of r²SCAN+rVV10 in VASP at 600 eV, on a 3×3×2 mesh of k-points, and is tabulated on a grid of 96×96×216 points. A Hubbard U − J of 1.8 eV on the d shell of Mn and 4.7 eV on the f shell of Gd is added, as calculated in VASP for this composition (for Mn chosen within the range tried to match HSE06's moment; for Gd from linear response), and the structure is kept as it was relaxed, without a U and with the relaxation's own spins. The spins are in the lowest collinear order that was found for a cell of 32 atoms, with opposed sublattices.

```
       N       E                     dE             d eps       ncg     rms          rms(c)
DAV:   1     0.918502303216E+04    0.91850E+04   -0.98429E+04 14699   0.125E+04
DAV:   2     0.365693829438E+04   -0.55281E+04   -0.47035E+04 11804   0.255E+03
DAV:   3     0.800032613917E+03   -0.28569E+04   -0.26856E+04 12354   0.939E+02
DAV:   4    -0.147907329027E+03   -0.94794E+03   -0.86546E+03 15180   0.630E+02
DAV:   5    -0.448039481239E+03   -0.30013E+03   -0.26433E+03 15623   0.517E+02
DAV:   6    -0.556055925248E+03   -0.10802E+03   -0.10232E+03 15720   0.344E+02    0.867E+02
DAV:   7    -0.495907658356E+03    0.60148E+02   -0.47942E+02 15584   0.244E+02    0.181E+02
DAV:   8    -0.508005963985E+03   -0.12098E+02   -0.14816E+02 15760   0.153E+02    0.161E+02
DAV:   9    -0.510480588584E+03   -0.24746E+01   -0.92615E+01 15760   0.113E+02    0.451E+01
DAV:  10    -0.514504062250E+03   -0.40235E+01   -0.45513E+01 15724   0.689E+01    0.436E+01
DAV:  11    -0.515928082414E+03   -0.14240E+01   -0.13902E+01 15728   0.448E+01    0.503E+01
DAV:  12    -0.516505760021E+03   -0.57768E+00   -0.55930E+00 15760   0.242E+01    0.795E+01
DAV:  13    -0.516747267813E+03   -0.24151E+00   -0.31594E+00 15160   0.242E+01    0.405E+01
DAV:  14    -0.516953324514E+03   -0.20606E+00   -0.15814E+00 15712   0.117E+01    0.357E+01
DAV:  15    -0.517066974370E+03   -0.11365E+00   -0.80321E-01 15760   0.867E+00    0.195E+01
DAV:  16    -0.517089428764E+03   -0.22454E-01   -0.44046E-01 15760   0.664E+00    0.111E+01
DAV:  17    -0.517113616070E+03   -0.24187E-01   -0.27771E-01 15760   0.511E+00    0.751E+00
DAV:  18    -0.517127843187E+03   -0.14227E-01   -0.17598E-01 15760   0.404E+00    0.828E+00
DAV:  19    -0.517122971228E+03    0.48720E-02   -0.13485E-01 15072   0.529E+00    0.116E+01
DAV:  20    -0.517125040031E+03   -0.20688E-02   -0.13382E-01 15440   0.375E+00    0.137E+01
DAV:  21    -0.517130044002E+03   -0.50040E-02   -0.10716E-01 15760   0.349E+00    0.783E+00
DAV:  22    -0.517135340504E+03   -0.52965E-02   -0.70308E-02 15760   0.264E+00    0.337E+00
DAV:  23    -0.517140269518E+03   -0.49290E-02   -0.53626E-02 15760   0.227E+00    0.771E-01
DAV:  24    -0.517144655316E+03   -0.43858E-02   -0.43968E-02 15760   0.185E+00    0.387E-01
DAV:  25    -0.517147875116E+03   -0.32198E-02   -0.32688E-02 15728   0.159E+00    0.389E-01
DAV:  26    -0.517150482559E+03   -0.26074E-02   -0.26031E-02 15760   0.136E+00    0.136E-01
DAV:  27    -0.517152462526E+03   -0.19800E-02   -0.19929E-02 15680   0.126E+00    0.206E-01
DAV:  28    -0.517154045631E+03   -0.15831E-02   -0.16003E-02 15760   0.106E+00    0.186E-01
DAV:  29    -0.517155282508E+03   -0.12369E-02   -0.12570E-02 15728   0.962E-01    0.898E-02
DAV:  30    -0.517156273931E+03   -0.99142E-03   -0.99446E-03 15760   0.834E-01    0.139E-01
DAV:  31    -0.517157075761E+03   -0.80183E-03   -0.80051E-03 15744   0.735E-01    0.176E-01
DAV:  32    -0.517157711189E+03   -0.63543E-03   -0.63761E-03 15760   0.659E-01    0.128E-01
DAV:  33    -0.517158222718E+03   -0.51153E-03   -0.51369E-03 15760   0.571E-01    0.904E-02
DAV:  34    -0.517158633988E+03   -0.41127E-03   -0.41349E-03 15760   0.523E-01    0.879E-02
DAV:  35    -0.517158959004E+03   -0.32502E-03   -0.32989E-03 15736   0.453E-01    0.489E-02
DAV:  36    -0.517159223079E+03   -0.26407E-03   -0.26502E-03 15712   0.413E-01    0.348E-02
DAV:  37    -0.517159430124E+03   -0.20705E-03   -0.21156E-03 15712   0.357E-01    0.245E-02
DAV:  38    -0.517159597266E+03   -0.16714E-03   -0.16959E-03 15712   0.323E-01    0.266E-02
DAV:  39    -0.517159732536E+03   -0.13527E-03   -0.13688E-03 15712   0.286E-01    0.207E-02
DAV:  40    -0.517159839613E+03   -0.10708E-03   -0.10970E-03 15576   0.260E-01    0.983E-03
DAV:  41    -0.517159927317E+03   -0.87704E-04   -0.88061E-04 15312   0.225E-01    0.120E-02
DAV:  42    -0.517159998224E+03   -0.70908E-04   -0.70685E-04 14848   0.205E-01    0.103E-02
DAV:  43    -0.517160057963E+03   -0.59739E-04   -0.56456E-04 14112   0.179E-01    0.219E-02
DAV:  44    -0.517160101951E+03   -0.43988E-04   -0.44532E-04 13472   0.162E-01    0.222E-02
DAV:  45    -0.517160137391E+03   -0.35440E-04   -0.35411E-04 12720   0.136E-01    0.239E-02
DAV:  46    -0.517160165268E+03   -0.27877E-04   -0.27724E-04 12024   0.123E-01    0.249E-02
DAV:  47    -0.517160186953E+03   -0.21685E-04   -0.21683E-04 11256   0.103E-01    0.263E-02
DAV:  48    -0.517160203621E+03   -0.16668E-04   -0.16821E-04 10248   0.920E-02    0.273E-02
DAV:  49    -0.517160216592E+03   -0.12971E-04   -0.12926E-04  9280   0.775E-02    0.283E-02
DAV:  50    -0.517160226504E+03   -0.99114E-05   -0.10059E-04  8824   0.686E-02    0.289E-02
DAV:  51    -0.517160234206E+03   -0.77020E-05   -0.77459E-05  8360   0.597E-02
   1 F= -.51716023E+03 E0= -.51716023E+03  d E =-.745996E-19  mag=    -0.0000
```

This is critic2's table, with the atoms in order of atomic number. Volumes are in bohr³, each of 0.14818 Å³. The last column has the valence electrons in each basin, and the columns cp, ncp and mult, which label the sites, aren't used. Nor are Pop and Lap, the sums of the whole density and its Laplacian, which the cusps spoil.

```
* Integrated atomic properties
# Integrable properties 1 to 4
# Id   cp   ncp   Name  Z   mult     Volume            Pop             Lap          electrons
  1    1    1      O    8   --   8.60318927E+01  9.36097626E+00  1.03101541E+00  7.36702264E+00
  2    2    1      O    8   --   8.60318306E+01  9.36097494E+00  1.03097436E+00  7.36702063E+00
  3    3    1      O    8   --   8.60319160E+01  9.36097566E+00  1.03095306E+00  7.36702342E+00
  4    4    1      O    8   --   8.60318139E+01  9.36097443E+00  1.03102052E+00  7.36702122E+00
  5    5    2      O    8   --   8.94324554E+01  9.33693206E+00 -1.15694528E-01  7.32846287E+00
  6    6    3      O    8   --   8.57079752E+01  9.29485077E+00  2.68779085E-01  7.31776043E+00
  7    7    3      O    8   --   8.57079614E+01  9.29485030E+00  2.68774896E-01  7.31775967E+00
  8    8    2      O    8   --   8.94324563E+01  9.33693286E+00 -1.15695666E-01  7.32846389E+00
  9    9    4      O    8   --   8.23229981E+01  9.37904803E+00 -4.54345527E-02  7.35818582E+00
  10   10   5      O    8   --   8.43381578E+01  9.32630459E+00 -1.06056440E-01  7.34012145E+00
  11   11   5      O    8   --   8.43381133E+01  9.32630238E+00 -1.06062993E-01  7.34012199E+00
  12   12   4      O    8   --   8.23230427E+01  9.37904868E+00 -4.54328999E-02  7.35818700E+00
  13   13   4      O    8   --   8.23230447E+01  9.37904880E+00 -4.54315518E-02  7.35818772E+00
  14   14   5      O    8   --   8.43381113E+01  9.32630336E+00 -1.06053233E-01  7.34012240E+00
  15   15   5      O    8   --   8.43381544E+01  9.32630445E+00 -1.06060830E-01  7.34012206E+00
  16   16   4      O    8   --   8.23229999E+01  9.37904805E+00 -4.54357551E-02  7.35818699E+00
  17   17   3      O    8   --   8.57079563E+01  9.29485050E+00  2.68772752E-01  7.31775954E+00
  18   18   2      O    8   --   8.94324459E+01  9.33693272E+00 -1.15694353E-01  7.32846308E+00
  19   19   3      O    8   --   8.57080141E+01  9.29485018E+00  2.68779379E-01  7.31775986E+00
  20   20   2      O    8   --   8.94324876E+01  9.33693177E+00 -1.15695790E-01  7.32846350E+00
  21   21   6      Mn   25  --   6.79471810E+01  2.36829445E+01  1.13981221E-01  1.34427490E+01
  22   22   6      Mn   25  --   6.79472159E+01  2.36829450E+01  1.13983265E-01  1.34427500E+01
  23   23   6      Mn   25  --   6.79471931E+01  2.36829463E+01  1.13984178E-01  1.34427498E+01
  24   24   6      Mn   25  --   6.79471503E+01  2.36829453E+01  1.13980742E-01  1.34427490E+01
  25   25   7      Sb   51  --   6.32860837E+01  4.83512064E+01 -7.51581699E-01  1.20329352E+01
  26   26   7      Sb   51  --   6.32860587E+01  4.83512054E+01 -7.51581330E-01  1.20329335E+01
  27   27   7      Sb   51  --   6.32860738E+01  4.83512048E+01 -7.51581026E-01  1.20329333E+01
  28   28   7      Sb   51  --   6.32860782E+01  4.83512071E+01 -7.51580788E-01  1.20329355E+01
  29   29   8      Gd   64  --   9.22980080E+01  6.02271841E+01 -3.95022874E-01  1.58127618E+01
  30   30   8      Gd   64  --   9.22979791E+01  6.02271858E+01 -3.95025561E-01  1.58127606E+01
  31   31   8      Gd   64  --   9.22976385E+01  6.02271895E+01 -3.94947588E-01  1.58127641E+01
  32   32   8      Gd   64  --   9.22976502E+01  6.02271896E+01 -3.94929411E-01  1.58127646E+01
------------------------------------------------------------------------------------------------
  Sum                            2.60545814E+03  7.15837794E+02 -4.00822708E-11  3.12000002E+02
```

critic2 took 4.7 s, reading the grids included, with 16 threads (AMD EPYC).

The basins hold 312.000 of the cell's 312 valence electrons, and fill 386.09 of its 386.09 Å³. An atom's charge is the valence count that the calculation gives it, less the electrons N in its basin. Its radius is that of a sphere of the basin's volume.

The moments are sums of VASP's spin density in soft-edged spheres round the atoms, as large as can be without overlapping (radii Mn 0.95 Å, Gd 1.03 Å). They miss the spin between the spheres, so they can lie below VASP's projected moments.

| Site | Atoms | Fractional position | Valence | N | Charge (e) | Volume (Å³) | Radius (Å) | Moment in a sphere (μB) |
| --- | --- | --- | --- | --- | --- | --- | --- | --- |
| Gd | 4 | 0.978 0.263 0.248 | 18 | 15.813 | +2.187 | 13.68 | 1.48 | -6.90, +6.90, +6.90, -6.90 |
| Mn | 4 | 0.504 0.303 0.421 | 15 | 13.443 | +1.557 | 10.07 | 1.34 | +4.18, +4.18, -4.18, -4.18 |
| Sb | 4 | 0.499 0.684 0.908 | 15 | 12.033 | +2.967 | 9.38 | 1.31 | -0.01, -0.01, +0.01, +0.01 |
| O1 | 4 | 0.885 0.132 0.744 | 6 | 7.367 | -1.367 | 12.75 | 1.45 | -0.04, -0.04, +0.04, +0.04 |
| O2 | 4 | 0.818 0.835 0.931 | 6 | 7.329 | -1.329 | 13.25 | 1.47 | 0.00, 0.00, 0.00, 0.00 |
| O3 | 4 | 0.357 0.650 0.057 | 6 | 7.318 | -1.318 | 12.70 | 1.45 | +0.02, +0.02, -0.02, -0.02 |
| O4 | 4 | 0.216 0.477 0.861 | 6 | 7.358 | -1.358 | 12.20 | 1.43 | -0.05, -0.05, +0.05, +0.05 |
| O5 | 4 | 0.697 0.046 0.136 | 6 | 7.340 | -1.340 | 12.50 | 1.44 | +0.04, +0.04, -0.04, -0.04 |

For an error bar the charges were found again in r²SCAN+U with lighter settings: 500 eV, a 2×2×1 mesh, a grid of 80×80×180 points and no rVV10.

```
* Integrated atomic properties
# Integrable properties 1 to 4
# Id   cp   ncp   Name  Z   mult     Volume            Pop             Lap          electrons
  1    1    1      O    8   --   8.60461971E+01  9.35476799E+00  1.31335861E+00  7.36920521E+00
  2    2    1      O    8   --   8.60461971E+01  9.35476799E+00  1.31335861E+00  7.36920521E+00
  3    3    1      O    8   --   8.60461971E+01  9.35476799E+00  1.31335861E+00  7.36920521E+00
  4    4    1      O    8   --   8.60461971E+01  9.35476799E+00  1.31335861E+00  7.36920521E+00
  5    5    2      O    8   --   8.94458662E+01  9.28117073E+00  1.85680043E-02  7.33008413E+00
  6    6    3      O    8   --   8.56557536E+01  9.31120125E+00  2.55102133E-02  7.31861893E+00
  7    7    3      O    8   --   8.56557536E+01  9.31120125E+00  2.55102133E-02  7.31861893E+00
  8    8    2      O    8   --   8.94458662E+01  9.28117073E+00  1.85680043E-02  7.33008413E+00
  9    9    4      O    8   --   8.23314124E+01  9.41428306E+00 -1.80707658E-02  7.36050016E+00
  10   10   5      O    8   --   8.43037837E+01  9.30348350E+00  4.33786283E-02  7.34192581E+00
  11   11   5      O    8   --   8.43037837E+01  9.30348350E+00  4.33786283E-02  7.34192581E+00
  12   12   4      O    8   --   8.23314124E+01  9.41428306E+00 -1.80707658E-02  7.36050016E+00
  13   13   4      O    8   --   8.23314124E+01  9.41428306E+00 -1.80707658E-02  7.36050016E+00
  14   14   5      O    8   --   8.43037837E+01  9.30348350E+00  4.33786283E-02  7.34192581E+00
  15   15   5      O    8   --   8.43037837E+01  9.30348350E+00  4.33786283E-02  7.34192581E+00
  16   16   4      O    8   --   8.23314124E+01  9.41428306E+00 -1.80707658E-02  7.36050016E+00
  17   17   3      O    8   --   8.56557536E+01  9.31120125E+00  2.55102133E-02  7.31861893E+00
  18   18   2      O    8   --   8.94458662E+01  9.28117073E+00  1.85680043E-02  7.33008413E+00
  19   19   3      O    8   --   8.56557536E+01  9.31120125E+00  2.55102134E-02  7.31861893E+00
  20   20   2      O    8   --   8.94458662E+01  9.28117073E+00  1.85680043E-02  7.33008413E+00
  21   21   6      Mn   25  --   6.79068091E+01  2.28063893E+01  2.33090623E-02  1.34398632E+01
  22   22   6      Mn   25  --   6.79068091E+01  2.28063893E+01  2.33090623E-02  1.34398632E+01
  23   23   6      Mn   25  --   6.79068091E+01  2.28063893E+01  2.33090623E-02  1.34398632E+01
  24   24   6      Mn   25  --   6.79068091E+01  2.28063893E+01  2.33090623E-02  1.34398632E+01
  25   25   7      Sb   51  --   6.33394531E+01  4.64009809E+01 -9.17833368E-02  1.20308995E+01
  26   26   7      Sb   51  --   6.33394531E+01  4.64009809E+01 -9.17833368E-02  1.20308995E+01
  27   27   7      Sb   51  --   6.33394531E+01  4.64009809E+01 -9.17833368E-02  1.20308995E+01
  28   28   7      Sb   51  --   6.33394531E+01  4.64009809E+01 -9.17833368E-02  1.20308995E+01
  29   29   8      Gd   64  --   9.23352593E+01  6.08541748E+01 -1.31427041E+00  1.58089044E+01
  30   30   8      Gd   64  --   9.23352593E+01  6.08541748E+01 -1.31427041E+00  1.58089044E+01
  31   31   8      Gd   64  --   9.23352593E+01  6.08541748E+01 -1.31427041E+00  1.58089044E+01
  32   32   8      Gd   64  --   9.23352593E+01  6.08541748E+01 -1.31427041E+00  1.58089044E+01
------------------------------------------------------------------------------------------------
  Sum                            2.60545814E+03  7.06905806E+02 -2.31903385E-12  3.12000005E+02
```

critic2 took 3.0 s, reading the grids included, with 16 threads (AMD EPYC).

Then they were found with those settings in the hybrid HSE06, with no U.

```
       N       E                     dE             d eps       ncg     rms          rms(c)
DAV:   1    -0.383716510287E+03   -0.38372E+03   -0.62325E+00  4788   0.225E+01    0.714E+01
DAV:   2    -0.383887371112E+03   -0.17086E+00   -0.16173E+00  5108   0.131E+01    0.604E+01
DAV:   3    -0.383901407441E+03   -0.14036E-01   -0.26314E-01  4804   0.621E+00    0.453E+01
DAV:   4    -0.383916213695E+03   -0.14806E-01   -0.18727E-01  4696   0.317E+00    0.376E+01
DAV:   5    -0.383922002549E+03   -0.57889E-02   -0.61573E-02  4384   0.245E+00    0.281E+01
DAV:   6    -0.383923970300E+03   -0.19678E-02   -0.30243E-02  3528   0.159E+00    0.212E+01
DAV:   7    -0.383924807058E+03   -0.83676E-03   -0.17813E-02  3104   0.118E+00    0.159E+01
DAV:   8    -0.383925124782E+03   -0.31772E-03   -0.95752E-03  1912   0.965E-01    0.119E+01
DAV:   9    -0.383925434768E+03   -0.30999E-03   -0.73392E-03  1636   0.769E-01    0.899E+00
DAV:  10    -0.383925925020E+03   -0.49025E-03   -0.73819E-03  1672   0.773E-01    0.675E+00
DAV:  11    -0.383926404451E+03   -0.47943E-03   -0.62381E-03  1744   0.719E-01    0.510E+00
DAV:  12    -0.383926796157E+03   -0.39171E-03   -0.46536E-03  1696   0.746E-01    0.383E+00
DAV:  13    -0.383927129539E+03   -0.33338E-03   -0.37541E-03  1712   0.652E-01    0.289E+00
DAV:  14    -0.383927429517E+03   -0.29998E-03   -0.31909E-03  1696   0.663E-01
   1 F= -.38392743E+03 E0= -.38392743E+03  d E =-.302012E-20  mag=    -0.0000
```

```
* Integrated atomic properties
# Integrable properties 1 to 4
# Id   cp   ncp   Name  Z   mult     Volume            Pop             Lap          electrons
  1    1    1      O    8   --   8.61474506E+01  9.36526999E+00  1.39696164E+00  7.37943682E+00
  2    2    1      O    8   --   8.61474556E+01  9.36528059E+00  1.39688740E+00  7.37943287E+00
  3    3    1      O    8   --   8.61474711E+01  9.36527793E+00  1.39697136E+00  7.37943190E+00
  4    4    1      O    8   --   8.61474881E+01  9.36527009E+00  1.39702760E+00  7.37943840E+00
  5    5    2      O    8   --   8.95436083E+01  9.28860393E+00  1.66771485E-02  7.33718142E+00
  6    6    3      O    8   --   8.57883074E+01  9.31938481E+00  2.40422555E-02  7.32645353E+00
  7    7    3      O    8   --   8.57883524E+01  9.31938207E+00  2.40278370E-02  7.32645306E+00
  8    8    2      O    8   --   8.95436283E+01  9.28859025E+00  1.66452529E-02  7.33718454E+00
  9    9    4      O    8   --   8.24036543E+01  9.42379478E+00 -1.77639883E-02  7.36971779E+00
  10   10   5      O    8   --   8.43872908E+01  9.31189731E+00  3.22652507E-02  7.35002729E+00
  11   11   5      O    8   --   8.43871883E+01  9.31191034E+00  3.22718796E-02  7.35002284E+00
  12   12   4      O    8   --   8.24037186E+01  9.42378151E+00 -1.77636600E-02  7.36972119E+00
  13   13   4      O    8   --   8.24036476E+01  9.42379440E+00 -1.77625042E-02  7.36971777E+00
  14   14   5      O    8   --   8.43872590E+01  9.31189721E+00  3.22656413E-02  7.35002608E+00
  15   15   5      O    8   --   8.43871653E+01  9.31190965E+00  3.22768964E-02  7.35002064E+00
  16   16   4      O    8   --   8.24037369E+01  9.42378267E+00 -1.77639855E-02  7.36972306E+00
  17   17   3      O    8   --   8.57883746E+01  9.31938411E+00  2.40306635E-02  7.32645486E+00
  18   18   2      O    8   --   8.95436517E+01  9.28858950E+00  1.66447972E-02  7.33718477E+00
  19   19   3      O    8   --   8.57882976E+01  9.31938354E+00  2.40395998E-02  7.32645209E+00
  20   20   2      O    8   --   8.95435701E+01  9.28860184E+00  1.66759776E-02  7.33717970E+00
  21   21   6      Mn   25  --   6.80046386E+01  2.28053380E+01  2.25129141E-02  1.34386536E+01
  22   22   6      Mn   25  --   6.80046306E+01  2.28053368E+01  2.25121431E-02  1.34386533E+01
  23   23   6      Mn   25  --   6.80044957E+01  2.28053344E+01  2.25134245E-02  1.34386547E+01
  24   24   6      Mn   25  --   6.80045260E+01  2.28053368E+01  2.25137601E-02  1.34386560E+01
  25   25   7      Sb   51  --   6.29825913E+01  4.63838684E+01 -1.01491529E-01  1.20138352E+01
  26   26   7      Sb   51  --   6.29817982E+01  4.63836645E+01 -1.01503369E-01  1.20137995E+01
  27   27   7      Sb   51  --   6.29817895E+01  4.63836678E+01 -1.01499959E-01  1.20137993E+01
  28   28   7      Sb   51  --   6.29827002E+01  4.63838748E+01 -1.01487620E-01  1.20138400E+01
  29   29   8      Gd   64  --   9.21074068E+01  6.08286237E+01 -1.37320573E+00  1.57847106E+01
  30   30   8      Gd   64  --   9.21074866E+01  6.08286353E+01 -1.37312652E+00  1.57847166E+01
  31   31   8      Gd   64  --   9.21074470E+01  6.08286540E+01 -1.37316417E+00  1.57847123E+01
  32   32   8      Gd   64  --   9.21073109E+01  6.08286163E+01 -1.37323040E+00  1.57847134E+01
------------------------------------------------------------------------------------------------
  Sum                            2.60545814E+03  7.06906737E+02 -6.56052990E-12  3.12000005E+02
```

The error bar is the root of the sum of the squares of the two changes in each element's mean. It covers the settings and the choice between these two functionals, and not the choice of how to divide space.

| Element | First run (e) | Lighter settings (e) | HSE06 (e) | ± |
| --- | --- | --- | --- | --- |
| Gd | +2.187 | +2.191 | +2.215 | 0.025 |
| Mn | +1.557 | +1.560 | +1.561 | 0.003 |
| Sb | +2.967 | +2.969 | +2.986 | 0.017 |
| O | -1.342 | -1.344 | -1.353 | 0.009 |

Hirshfeld's rule divides space otherwise. It shares the density at each point among the atoms in proportion to their free, neutral densities, and usually gives smaller charges. Here it was applied to the smooth valence density of the first run.

```
* Integrated atomic properties
# Integrable properties 1 to 4
# Id   cp   ncp   Name  Z   mult     Volume            Pop             Lap          electrons
  1    1    1      O    8   --   5.07355648E+01  8.32181758E+00 -2.79027703E+00  6.32560225E+00
  2    2    1      O    8   --   5.07355648E+01  8.32181688E+00 -2.79027661E+00  6.32560089E+00
  3    3    1      O    8   --   5.07355648E+01  8.32181671E+00 -2.79027716E+00  6.32560209E+00
  4    4    1      O    8   --   5.07355648E+01  8.32181631E+00 -2.79027604E+00  6.32560078E+00
  5    5    2      O    8   --   5.27105629E+01  8.31342314E+00 -2.65814741E+00  6.30271724E+00
  6    6    3      O    8   --   5.11862827E+01  8.24662940E+00 -2.75895573E+00  6.26529638E+00
  7    7    3      O    8   --   5.11862827E+01  8.24662930E+00 -2.75895461E+00  6.26529609E+00
  8    8    2      O    8   --   5.27105629E+01  8.31342363E+00 -2.65814688E+00  6.30271799E+00
  9    9    4      O    8   --   4.99703962E+01  8.35844284E+00 -2.72792817E+00  6.33616396E+00
  10   10   5      O    8   --   5.10168472E+01  8.30600637E+00 -2.72283232E+00  6.31684228E+00
  11   11   5      O    8   --   5.10168472E+01  8.30600507E+00 -2.72283186E+00  6.31684325E+00
  12   12   4      O    8   --   4.99703962E+01  8.35844301E+00 -2.72792704E+00  6.33616424E+00
  13   13   4      O    8   --   4.99703962E+01  8.35844337E+00 -2.72792743E+00  6.33616487E+00
  14   14   5      O    8   --   5.10168472E+01  8.30600582E+00 -2.72283252E+00  6.31684374E+00
  15   15   5      O    8   --   5.10168472E+01  8.30600622E+00 -2.72283166E+00  6.31684307E+00
  16   16   4      O    8   --   4.99703962E+01  8.35844244E+00 -2.72792775E+00  6.33616426E+00
  17   17   3      O    8   --   5.11862827E+01  8.24662939E+00 -2.75895476E+00  6.26529610E+00
  18   18   2      O    8   --   5.27105629E+01  8.31342338E+00 -2.65814700E+00  6.30271716E+00
  19   19   3      O    8   --   5.11862827E+01  8.24662831E+00 -2.75895585E+00  6.26529576E+00
  20   20   2      O    8   --   5.27105629E+01  8.31342233E+00 -2.65814753E+00  6.30271721E+00
  21   21   6      Mn   25  --   1.15743996E+02  2.48780001E+01  3.14373971E+00  1.46281421E+01
  22   22   6      Mn   25  --   1.15743996E+02  2.48780001E+01  3.14373977E+00  1.46281424E+01
  23   23   6      Mn   25  --   1.15743996E+02  2.48780017E+01  3.14374044E+00  1.46281423E+01
  24   24   6      Mn   25  --   1.15743996E+02  2.48780013E+01  3.14374021E+00  1.46281422E+01
  25   25   7      Sb   51  --   1.25145487E+02  5.05825087E+01  5.20155427E+00  1.42949360E+01
  26   26   7      Sb   51  --   1.25145487E+02  5.05825086E+01  5.20155638E+00  1.42949355E+01
  27   27   7      Sb   51  --   1.25145487E+02  5.05825080E+01  5.20155494E+00  1.42949355E+01
  28   28   7      Sb   51  --   1.25145487E+02  5.05825090E+01  5.20155406E+00  1.42949365E+01
  29   29   8      Gd   64  --   1.54855397E+02  6.19526141E+01  5.31283265E+00  1.75302965E+01
  30   30   8      Gd   64  --   1.54855397E+02  6.19526163E+01  5.31283311E+00  1.75302950E+01
  31   31   8      Gd   64  --   1.54855397E+02  6.19526275E+01  5.31285505E+00  1.75303038E+01
  32   32   8      Gd   64  --   1.54855397E+02  6.19526274E+01  5.31285475E+00  1.75303051E+01
------------------------------------------------------------------------------------------------
  Sum                            2.60545814E+03  7.15837794E+02 -4.20028456E-11  3.12000002E+02
```

critic2 took 15.2 s, reading the grids included, with 16 threads (AMD EPYC).

| Element | Valence | Mean N | Hirshfeld charge (e) | Bader charge (e) |
| --- | --- | --- | --- | --- |
| Gd | 18 | 17.530 | +0.470 | +2.187 |
| Mn | 15 | 14.628 | +0.372 | +1.557 |
| Sb | 15 | 14.295 | +0.705 | +2.967 |
| O | 6 | 6.309 | -0.309 | -1.342 |

The nominal charges are oxidation states that were assumed with the composition, and not calculated, so they need not be this structure's. Against them the mean Bader charges are Gd +2.19 for +3 (73%), Mn +1.56 for +2 (78%), Sb +2.97 for +5 (59%) and O -1.34 for -2 (67%).

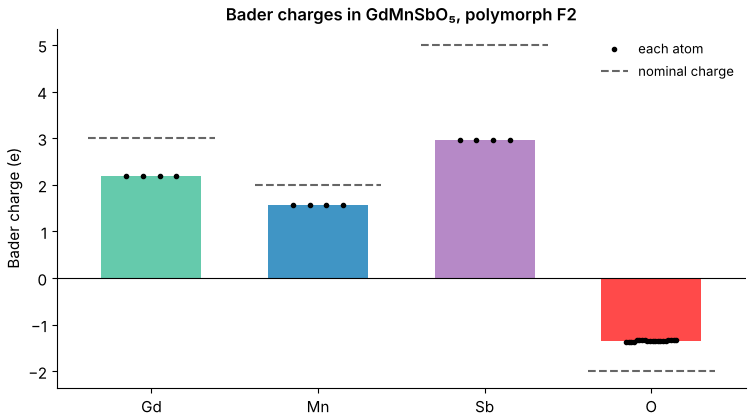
The Bader charge of each atom (dots) and each element's mean (bars), with the assumed nominal charges (dashed).

Neighbours are pairs with no third atom in the sphere that they span, and within 1.2 times either atom's nearest distance, with each distance scaled by the two covalent radii. A contact with under a fifth of the density of the densest one between the same elements is left out, as is one whose line dips twice. Along each pair's straight line the density of all electrons was interpolated, and its least value found. That lies close to the bond critical point of an unbent bond. It is low where closed shells touch, and higher where electrons are shared. Its place divides the distance into two radii.

| Pair | Distance (Å) | In the cell | Least density (e/Å³) | First radius (Å) | Second radius (Å) |
| --- | --- | --- | --- | --- | --- |
| Sb–O5 | 1.948 | 4 | 0.909 | 0.99 | 0.95 |
| Sb–O2 | 1.953 | 4 | 0.909 | 1.00 | 0.96 |
| Sb–O1 | 2.015 | 4 | 0.787 | 1.03 | 0.99 |
| Sb–O3 | 2.023 | 4 | 0.778 | 1.03 | 0.99 |
| Sb–O4 | 2.028 | 4 | 0.769 | 1.03 | 0.99 |
| Sb–O3 | 2.100 | 4 | 0.654 | 1.05 | 1.05 |
| Mn–O4 | 2.090 | 4 | 0.461 | 1.02 | 1.07 |
| Mn–O2 | 2.130 | 4 | 0.427 | 1.04 | 1.09 |
| Mn–O3 | 2.150 | 4 | 0.399 | 1.05 | 1.10 |
| Mn–O5 | 2.226 | 4 | 0.333 | 1.09 | 1.14 |
| Mn–O2 | 2.289 | 4 | 0.291 | 1.12 | 1.17 |
| Mn–O1 | 2.363 | 4 | 0.248 | 1.16 | 1.21 |
| Gd–O1 | 2.274 | 4 | 0.481 | 1.21 | 1.07 |
| Gd–O4 | 2.292 | 4 | 0.468 | 1.21 | 1.08 |
| Gd–O5 | 2.358 | 4 | 0.389 | 1.25 | 1.11 |
| Gd–O1 | 2.366 | 4 | 0.390 | 1.25 | 1.11 |
| Gd–O4 | 2.403 | 4 | 0.364 | 1.27 | 1.13 |
| Gd–O5 | 2.433 | 4 | 0.337 | 1.29 | 1.14 |
| Gd–O2 | 2.542 | 4 | 0.259 | 1.32 | 1.22 |
| Gd–O3 | 2.704 | 4 | 0.171 | 1.41 | 1.30 |
| Mn–Mn | 2.995 | 2 | 0.110 | 1.50 | 1.50 |

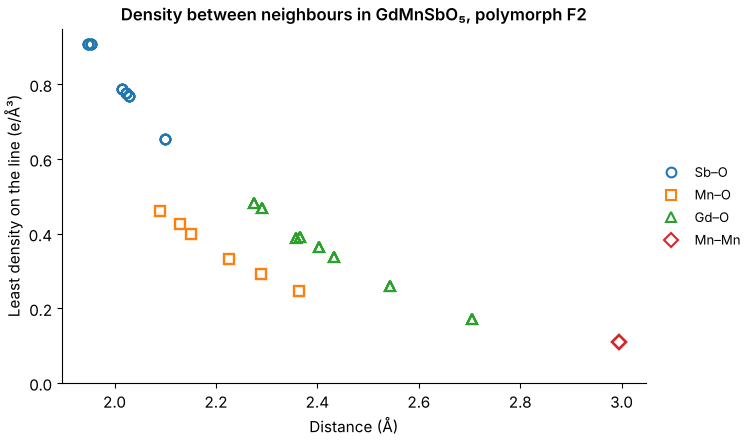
The least electron density on the straight line between each pair of neighbours, against their distance.

This is the density in e/Å³ along the densest contact of each pair of elements, against the share of the way from the first atom to the second.

| Share | Sb–O, 1.95 Å | Mn–O, 2.09 Å | Gd–O, 2.27 Å | Mn–Mn, 3.00 Å |
| --- | --- | --- | --- | --- |
| 0.15 | 38.3 | 21 | 53.5 | 10.5 |
| 0.20 | 25.2 | 12.9 | 15.6 | 3.73 |
| 0.25 | 13.9 | 6.54 | 6.38 | 1.29 |
| 0.30 | 6.57 | 3.08 | 3.5 | 0.496 |
| 0.35 | 3.09 | 1.48 | 2.01 | 0.238 |
| 0.40 | 1.63 | 0.785 | 1.14 | 0.151 |
| 0.45 | 1.07 | 0.517 | 0.7 | 0.119 |
| 0.50 | 0.912 | 0.462 | 0.51 | 0.11 |
| 0.55 | 0.958 | 0.539 | 0.491 | 0.119 |
| 0.60 | 1.18 | 0.741 | 0.612 | 0.151 |
| 0.65 | 1.58 | 1.11 | 0.898 | 0.238 |
| 0.70 | 2.21 | 1.74 | 1.44 | 0.496 |
| 0.75 | 3.17 | 2.74 | 2.35 | 1.29 |
| 0.80 | 4.49 | 4.24 | 3.82 | 3.73 |
| 0.85 | 6.16 | 6.17 | 5.89 | 10.5 |

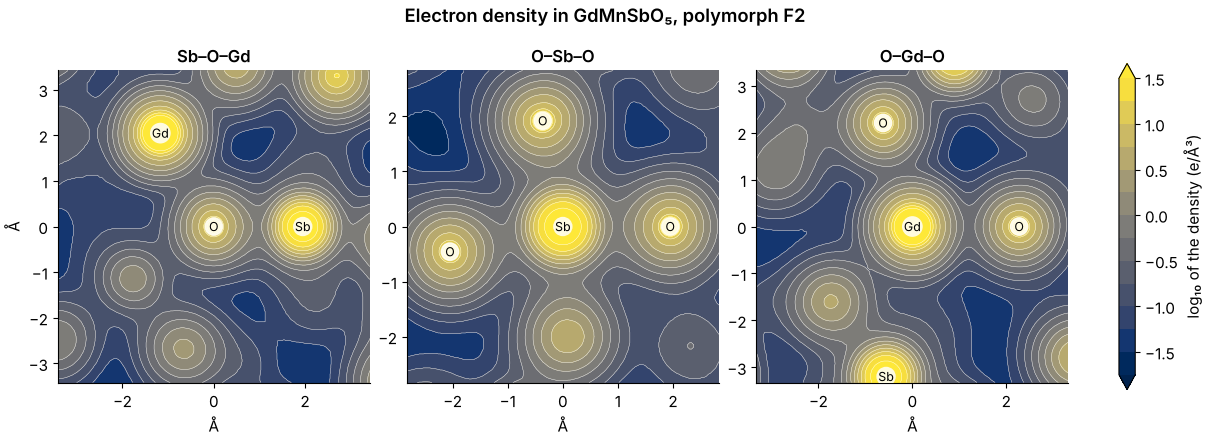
The density of all electrons in planes through Sb–O–Gd, O–Sb–O and O–Gd–O, with contours a quarter of a decade apart. Atoms within 0.35 Å of a plane are labelled.

The electron localisation function, ELF, is near 1 where electrons pair, 0.5 in a uniform gas, and near 0 between closed shells. It was found from the smooth valence orbitals, as the mean of the two spins', on a grid of 32×36×80 points, so it is only qualitative near a nucleus, and means nothing inside the cores. These are its values along the same lines.

| Share | Sb–O | Mn–O | Gd–O | Mn–Mn |
| --- | --- | --- | --- | --- |
| 0.25 | 0.04 | 0.71 | 0.79 | 0.41 |
| 0.30 | 0.12 | 0.59 | 0.78 | 0.17 |
| 0.35 | 0.21 | 0.36 | 0.72 | 0.10 |
| 0.40 | 0.28 | 0.16 | 0.54 | 0.08 |
| 0.45 | 0.33 | 0.10 | 0.30 | 0.08 |
| 0.50 | 0.39 | 0.17 | 0.16 | 0.08 |
| 0.55 | 0.51 | 0.39 | 0.21 | 0.08 |
| 0.60 | 0.67 | 0.62 | 0.43 | 0.08 |
| 0.65 | 0.77 | 0.78 | 0.71 | 0.10 |
| 0.70 | 0.80 | 0.84 | 0.85 | 0.17 |
| 0.75 | 0.77 | 0.83 | 0.86 | 0.41 |

| Pair | Mean ELF where the density is least |
| --- | --- |
| Sb–O | 0.39 |
| Mn–O | 0.14 |
| Gd–O | 0.13 |
| Mn–Mn | 0.08 |

Its maxima above 0.6 that lie over 0.45 Å from every nucleus mark bonding pairs, lone pairs, or the closed outer shell of an anion or a cation. One this close to a heavy atom can lie inside its core. In a void with almost no density the function is unreliable. Those over 0.5 Å beyond the nearest atom's covalent radius aren't listed. This is the highest beside each site.

| Nearest site | ELF | Fractional position | Distance (Å) | Next nearest | Its distance (Å) |
| --- | --- | --- | --- | --- | --- |
| O3 | 0.88 | 0.406 0.722 0.088 | 0.63 | Gd | 2.19 |
| O2 | 0.87 | 0.375 0.722 0.400 | 0.58 | Gd | 2.02 |
| O5 | 0.86 | 0.875 0.472 0.350 | 0.60 | Gd | 1.83 |
| O1 | 0.86 | 0.781 0.167 0.750 | 0.60 | Gd | 1.69 |
| O4 | 0.86 | 0.375 0.028 0.650 | 0.59 | Gd | 1.81 |
| Gd | 0.83 | 0.031 0.222 0.288 | 0.62 | O1 | 2.10 |
| Mn | 0.72 | 0.531 0.694 0.612 | 0.46 | O1 | 1.91 |

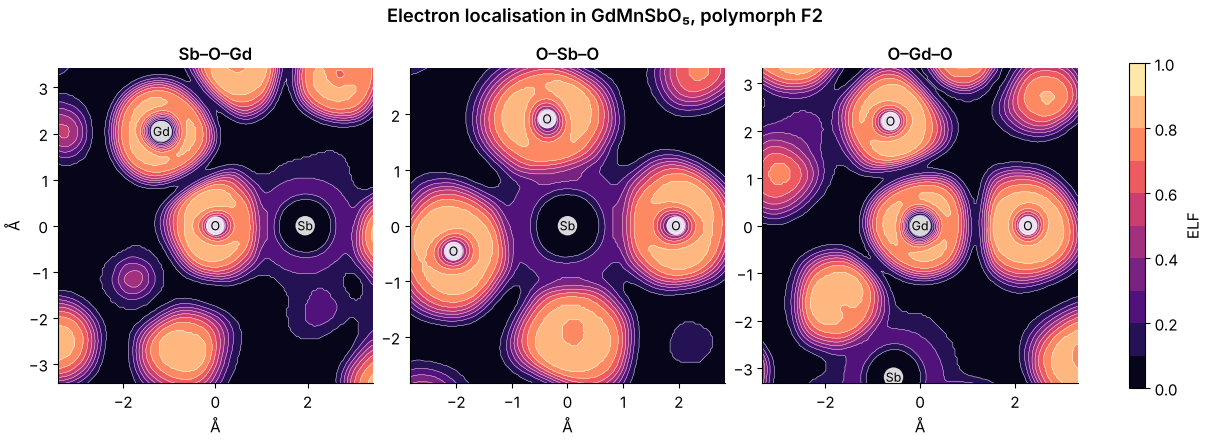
The electron localisation function of the valence electrons in planes through Sb–O–Gd, O–Sb–O and O–Gd–O. Atoms within 0.35 Å of a plane are labelled, and values inside their cores mean nothing. Any specks or ragged edges where the density is low are numerical noise.

VASP averages an electron's electrostatic energy in the smooth density over a small sphere round each nucleus. Between atoms of one element, a lower energy tends to bind the core electrons more tightly. It isn't a core level, which also feels exchange and correlation, and the true shape of the atom's own shells inside its sphere. So calculated core levels can split by more or less. These are VASP's values in eV, with the atoms in order of atomic number.

```
 average (electrostatic) potential at core
       1-117.2065       2-117.2065       3-117.2065       4-117.2065       5-117.2321
       6-117.9662       7-117.9662       8-117.2321       9-117.0771      10-117.2919
      11-117.2919      12-117.0771      13-117.0771      14-117.2919      15-117.2920
      16-117.0771      17-117.9662      18-117.2320      19-117.9661      20-117.2320
      21 -91.3226      22 -91.3226      23 -91.3227      24 -91.3227      25 -86.6973
      26 -86.6973      27 -86.6972      28 -86.6973      29 -83.5791      30 -83.5792
      31 -83.5797      32 -83.5797
```

| Site | Energy at the core (eV) | Below the element's mean (eV) | Madelung potential of the Bader charges (V) | Of the nominal charges (V) |
| --- | --- | --- | --- | --- |
| Gd | -83.579 | 0.00 | -21.71 | -30.61 |
| Mn | -91.323 | 0.00 | -18.92 | -26.30 |
| Sb | -86.697 | 0.00 | -31.02 | -49.87 |
| O1 | -117.207 | -0.15 | +15.86 | +23.27 |
| O2 | -117.232 | -0.12 | +14.99 | +22.60 |
| O3 | -117.966 | +0.61 | +16.28 | +26.05 |
| O4 | -117.077 | -0.28 | +15.96 | +23.61 |
| O5 | -117.292 | -0.06 | +15.61 | +23.42 |

The Madelung potentials are Ewald sums over point charges at the other nuclei. A higher one binds electrons more tightly, but it leaves out the atom's own charge and the shapes of its neighbours, so it need not follow small shifts. Their energy, E = ½ Σ qV, is -17.16 eV per atom with the Bader charges and -39.48 with the nominal ones.

## Thermal expansion and heat capacity of polymorph F2

The phonons here are calculated in the learned interatomic potential that was used for the structure search.

A harmonic crystal doesn't expand. A real one does because its frequencies change with strain, so that straining it can lower the phonons' free energy at the cost of some elastic energy. Two routes are taken. The first expands to first order about the static structure, which gives every direction. The second finds the least of the free energy over several volumes, which also gives the bulk modulus against temperature, but it keeps the static shape of the cell at each volume. Neither includes the change of frequency that the phonons' own amplitudes bring.

Polymorph F2's values are those of ordering F2-1 (P2_1/c, 32 atoms) alone. It stands for 100% of the weight at 300 K, which is its own and that of any other orderings that weren't calculated and are assigned to it. It is periodic, so disorder among the sites isn't included.

### Polymorph F2

The ordering (P2_1/c, 32 atoms) was taken from DFT and relaxed again in the learned potential, since phonons need a structure at rest in the forces that are used. Its volume went from 12.065 to 11.989 Å³ per atom, a change of −0.6%, and the furthest that an atom moved within the cell was 0.025 Å. The conventional cell is then a = 5.395, b = 5.675 and c = 13.524 Å, with α = 90.0°, β = 112.1° and γ = 90.0°.

The force constants come from moving each of the 32 atoms of the primitive cell by ±0.02 Å along three axes, in a supercell of 3424 atoms whose shortest repeat is 37.2 Å. On a mesh of 10×10×4 wave vectors, which avoids Γ, the frequencies reach 21.05 THz and average 10.57 THz. The lowest is 0.43 THz, so none is imaginary.

The mesh's modes are spread as follows, per atom of the crystal. Each mode is divided among the elements by their shares of its kinetic energy.

| Frequency (THz) | All | O | Mn | Sb | Gd |
| --- | --- | --- | --- | --- | --- |
| 0.00 to 0.70 | 0.0012 | 0.0002 | 0.0002 | 0.0004 | 0.0005 |
| 0.70 to 1.40 | 0.0098 | 0.0018 | 0.0013 | 0.0028 | 0.0039 |
| 1.40 to 2.11 | 0.0338 | 0.0055 | 0.0041 | 0.0091 | 0.0150 |
| 2.11 to 2.81 | 0.0989 | 0.0128 | 0.0099 | 0.0226 | 0.0536 |
| 2.81 to 3.51 | 0.1587 | 0.0147 | 0.0197 | 0.0297 | 0.0947 |
| 3.51 to 4.21 | 0.1281 | 0.0108 | 0.0357 | 0.0261 | 0.0554 |
| 4.21 to 4.91 | 0.1678 | 0.0150 | 0.0774 | 0.0386 | 0.0368 |
| 4.91 to 5.61 | 0.1402 | 0.0159 | 0.0564 | 0.0378 | 0.0301 |
| 5.61 to 6.32 | 0.1523 | 0.0241 | 0.0653 | 0.0330 | 0.0300 |
| 6.32 to 7.02 | 0.1006 | 0.0196 | 0.0406 | 0.0221 | 0.0184 |
| 7.02 to 7.72 | 0.1586 | 0.0663 | 0.0354 | 0.0435 | 0.0135 |
| 7.72 to 8.42 | 0.0873 | 0.0613 | 0.0075 | 0.0146 | 0.0040 |
| 8.42 to 9.12 | 0.0933 | 0.0741 | 0.0043 | 0.0108 | 0.0041 |
| 9.12 to 9.82 | 0.1353 | 0.1136 | 0.0045 | 0.0131 | 0.0041 |
| 9.82 to 10.53 | 0.1205 | 0.1070 | 0.0023 | 0.0088 | 0.0023 |
| 10.53 to 11.23 | 0.1150 | 0.1070 | 0.0021 | 0.0048 | 0.0011 |
| 11.23 to 11.93 | 0.1066 | 0.0993 | 0.0019 | 0.0043 | 0.0011 |
| 11.93 to 12.63 | 0.1036 | 0.0961 | 0.0016 | 0.0051 | 0.0008 |
| 12.63 to 13.33 | 0.0855 | 0.0799 | 0.0009 | 0.0039 | 0.0008 |
| 13.33 to 14.04 | 0.0625 | 0.0586 | 0.0002 | 0.0030 | 0.0007 |
| 14.04 to 14.74 | 0.1067 | 0.1006 | 0.0004 | 0.0048 | 0.0009 |
| 14.74 to 15.44 | 0.1208 | 0.1157 | 0.0005 | 0.0039 | 0.0007 |
| 15.44 to 16.14 | 0.1158 | 0.1108 | 0.0004 | 0.0040 | 0.0006 |
| 16.14 to 16.84 | 0.0923 | 0.0883 | 0.0005 | 0.0031 | 0.0005 |
| 16.84 to 17.54 | 0.0631 | 0.0588 | 0.0004 | 0.0036 | 0.0003 |
| 17.54 to 18.25 | 0.0664 | 0.0627 | 0.0002 | 0.0032 | 0.0002 |
| 18.25 to 18.95 | 0.1222 | 0.1160 | 0.0005 | 0.0055 | 0.0003 |
| 18.95 to 19.65 | 0.0711 | 0.0663 | 0.0003 | 0.0044 | 0.0002 |
| 19.65 to 20.35 | 0.0470 | 0.0443 | 0.0002 | 0.0024 | 0.0001 |
| 20.35 to 21.05 | 0.1348 | 0.1277 | 0.0005 | 0.0062 | 0.0004 |

#### Heat capacity and entropy

With x = hν/kT, a mode adds k·x²eˣ/(eˣ − 1)² to the heat capacity, k[x/(eˣ − 1) − ln(1 − e⁻ˣ)] to the entropy, and hν/2 + kT ln(1 − e⁻ˣ) to the free energy. These are averaged over the mesh, and given per atom. The mean square frequency is 142.33 THz², which corresponds to a Debye temperature of (h/k)·√(5⟨ν²⟩/3) = 739 K.

| T (K) | Free energy (meV) | Energy (meV) | Entropy (k) | Cv (k) | Cv (J/(g K)) |
| --- | --- | --- | --- | --- | --- |
| 0 | 65.58 | 65.58 | 0.0000 | 0.0000 | 0.0000 |
| 30 | 65.56 | 65.65 | 0.0340 | 0.1031 | 0.0166 |
| 40 | 65.51 | 65.78 | 0.0772 | 0.2061 | 0.0331 |
| 50 | 65.42 | 66.01 | 0.1357 | 0.3234 | 0.0520 |
| 75 | 64.93 | 67.03 | 0.3245 | 0.6282 | 0.1009 |
| 100 | 64.00 | 68.70 | 0.5457 | 0.9199 | 0.1478 |
| 125 | 62.57 | 70.98 | 0.7803 | 1.1888 | 0.1910 |
| 150 | 60.64 | 73.80 | 1.0188 | 1.4303 | 0.2298 |
| 200 | 55.23 | 80.86 | 1.4871 | 1.8246 | 0.2932 |
| 250 | 47.86 | 89.37 | 1.9268 | 2.1110 | 0.3392 |
| 300 | 38.68 | 98.93 | 2.3308 | 2.3150 | 0.3720 |
| 350 | 27.83 | 109.24 | 2.6992 | 2.4612 | 0.3955 |
| 400 | 15.46 | 120.08 | 3.0352 | 2.5677 | 0.4126 |
| 450 | 1.71 | 131.33 | 3.3424 | 2.6468 | 0.4253 |
| 500 | −13.30 | 142.87 | 3.6245 | 2.7068 | 0.4350 |
| 600 | −46.75 | 166.58 | 4.1259 | 2.7896 | 0.4483 |
| 700 | −84.22 | 190.86 | 4.5602 | 2.8422 | 0.4567 |
| 800 | −125.20 | 215.51 | 4.9422 | 2.8776 | 0.4624 |
| 900 | −169.28 | 240.42 | 5.2826 | 2.9024 | 0.4664 |
| 1000 | −216.14 | 265.51 | 5.5894 | 2.9204 | 0.4693 |

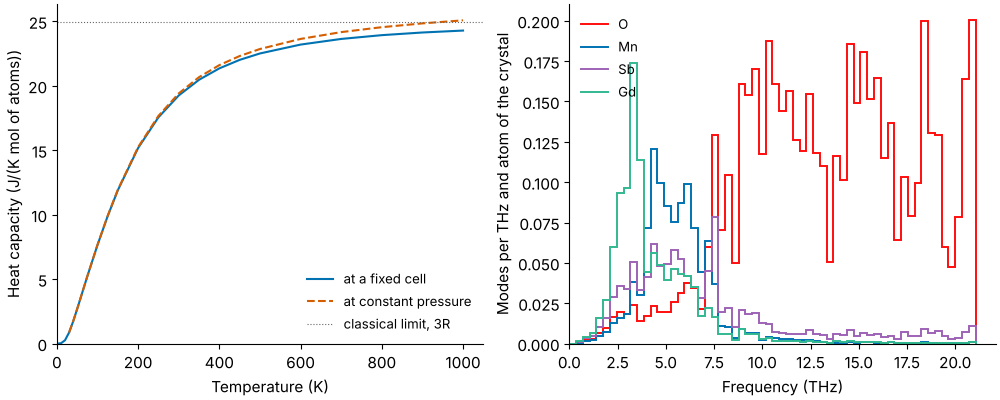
The lattice's heat capacity in F2 (left), and the density of the phonons from which it comes, divided among the elements by their shares of each mode's kinetic energy (right).

#### Stiffness

The cell was strained by ±0.6% in each of the six Voigt directions, with shears as engineering strains, and its atoms were relaxed each time. x, y and z are the Cartesian axes in which the conventional cell's unit vectors are a = (1.000, 0.000, 0.000), b = (0.000, 1.000, 0.000), c = (−0.376, 0.000, 0.926). Stresses are in GPa, and positive in tension.

| Strain | xx | yy | zz | yz | xz | xy | Energy (meV/atom) | Largest shift (Å) |
| --- | --- | --- | --- | --- | --- | --- | --- | --- |
| +xx | 1.638 | 0.677 | 0.690 | 0.000 | −0.007 | 0.000 | 0.371 | 0.009 |
| −xx | −1.663 | −0.716 | −0.718 | 0.000 | 0.011 | 0.000 | 0.376 | 0.009 |
| +yy | 0.678 | 1.399 | 0.634 | 0.000 | 0.007 | 0.000 | 0.318 | 0.010 |
| −yy | −0.717 | −1.433 | −0.647 | 0.000 | −0.005 | 0.000 | 0.323 | 0.011 |
| +zz | 0.688 | 0.627 | 1.018 | 0.000 | 0.023 | 0.000 | 0.235 | 0.014 |
| −zz | −0.721 | −0.653 | −1.120 | 0.000 | −0.037 | 0.000 | 0.251 | 0.013 |
| +yz | −0.003 | −0.003 | −0.005 | 0.565 | 0.000 | 0.011 | 0.130 | 0.004 |
| −yz | −0.003 | −0.003 | −0.005 | −0.565 | 0.000 | −0.011 | 0.130 | 0.004 |
| +xz | −0.014 | 0.004 | 0.025 | 0.000 | 0.487 | 0.000 | 0.112 | 0.005 |
| −xz | 0.006 | −0.007 | −0.034 | 0.000 | −0.488 | 0.000 | 0.113 | 0.005 |
| +xy | −0.009 | −0.010 | −0.002 | 0.010 | −0.001 | 0.364 | 0.085 | 0.006 |
| −xy | −0.009 | −0.010 | −0.002 | −0.010 | −0.001 | −0.364 | 0.085 | 0.006 |

Each column of the stiffness is the difference between two such stresses over 0.012. So C₁₁ = (1.638 − (−1.663))/0.012 = 275.1 GPa. Making the matrix symmetric and giving it the relaxed structure's symmetry changes no entry by more than 0.1 GPa.

| C (GPa) | xx | yy | zz | yz | xz | xy |
| --- | --- | --- | --- | --- | --- | --- |
| xx | 275.1 | 116.1 | 117.4 | 0.0 | −1.6 | 0.0 |
| yy | 116.1 | 236.1 | 106.7 | 0.0 | 0.9 | 0.0 |
| zz | 117.4 | 106.7 | 178.2 | 0.0 | 5.0 | 0.0 |
| yz | 0.0 | 0.0 | 0.0 | 94.1 | 0.0 | 1.8 |
| xz | −1.6 | 0.9 | 5.0 | 0.0 | 81.2 | 0.0 |
| xy | 0.0 | 0.0 | 0.0 | 1.8 | 0.0 | 60.7 |

Its least eigenvalue is 60.6 GPa, so it resists every strain. Its inverse is the compliance S, and one over the sum of S's upper left nine entries is the static bulk modulus under even pressure, 146.0 GPa.

#### Grüneisen parameters

The force constants were calculated again in each of the twelve strained cells. A mode with eigenvector e and angular frequency ω then has γᵢ = −⟨e|∂D/∂εᵢ|e⟩/(2ω²) = −∂ln ω/∂εᵢ, where D is the dynamical matrix, and its volume parameter is the mean of γ along x, y and z. The optical modes at Γ are these. Each tensor is given the relaxed structure's symmetry, since a supercell can have less. Modes within 0.005 THz share their mean. No separate long-range electric term is added to the phonons, so the splitting of longitudinal from transverse optical modes is missing at Γ and rough near it.

| Mode | THz | Mostly | γ xx | γ yy | γ zz | γ volume |
| --- | --- | --- | --- | --- | --- | --- |
| 4 | 2.19 | Gd 59% | 1.56 | 0.38 | 1.68 | 1.21 |
| 5 | 2.31 | Gd 62% | 0.18 | 0.69 | 1.19 | 0.68 |
| 6 | 2.76 | Sb 38% | 1.20 | 0.13 | 3.84 | 1.72 |
| 7 | 3.28 | Gd 64% | 1.32 | 1.15 | 3.48 | 1.99 |
| 8 | 3.30 | Sb 54% | 0.40 | 0.77 | 1.23 | 0.80 |
| 9 | 3.41 | Gd 57% | 1.40 | 1.11 | 0.95 | 1.15 |
| 10 | 3.86 | Gd 86% | 1.69 | 2.01 | 1.93 | 1.88 |
| 11 | 3.88 | Gd 58% | 1.67 | 1.90 | 1.44 | 1.67 |
| 12 | 3.97 | Gd 64% | 2.08 | 2.05 | 1.12 | 1.75 |
| 13 | 3.97 | Gd 54% | 2.08 | 2.05 | 1.12 | 1.75 |
| 14 | 4.19 | Gd 32% | 1.60 | 1.36 | 4.33 | 2.43 |
| 15 | 4.59 | Gd 47% | 0.92 | 1.36 | 1.80 | 1.36 |
| 16 | 4.62 | Mn 52% | 0.90 | 1.39 | 1.85 | 1.38 |
| 17 | 4.66 | Mn 85% | 1.77 | 1.50 | 2.96 | 2.08 |
| 18 | 4.81 | Gd 51% | 1.97 | 1.68 | 1.34 | 1.66 |
| 19 | 4.84 | Gd 43% | 1.63 | 0.38 | 2.99 | 1.66 |
| 20 | 5.00 | Sb 44% | 1.03 | 0.76 | 0.51 | 0.77 |
| 21 | 5.16 | Mn 58% | 1.44 | 0.72 | 2.81 | 1.66 |
| 22 | 5.21 | Mn 59% | 2.27 | 1.08 | 1.12 | 1.49 |
| 23 | 5.37 | Mn 56% | 1.84 | 1.58 | 1.51 | 1.64 |
| 24 | 5.38 | Sb 36% | 0.49 | 1.15 | 0.66 | 0.77 |
| 25 | 5.49 | Gd 51% | 1.41 | 1.55 | 1.86 | 1.60 |
| 26 | 5.66 | Mn 62% | 2.28 | 1.17 | 1.35 | 1.60 |
| 27 | 5.73 | Mn 48% | 2.48 | 2.73 | 0.67 | 1.96 |
| 28 | 6.00 | Sb 27% | 1.32 | 0.83 | 1.58 | 1.24 |
| 29 | 6.04 | Mn 36% | 1.78 | 1.33 | 2.13 | 1.75 |
| 30 | 6.29 | Gd 39% | 2.34 | 2.24 | 1.25 | 1.94 |
| 31 | 7.20 | Mn 43% | 1.41 | 1.47 | 0.37 | 1.08 |
| 32 | 7.30 | Mn 59% | 2.92 | 3.14 | 1.35 | 2.47 |
| 33 | 7.33 | Mn 35% | 1.60 | 1.89 | −0.10 | 1.13 |
| 34 | 7.43 | O 77% | 1.17 | 1.49 | 1.10 | 1.25 |
| 35 | 7.57 | Sb 47% | 1.38 | 1.27 | 1.09 | 1.25 |
| 36 | 7.58 | O 59% | 1.18 | 1.01 | 0.53 | 0.91 |
| 37 | 7.60 | Mn 43% | 2.91 | 2.59 | 1.45 | 2.32 |
| 38 | 7.95 | O 55% | 1.38 | 1.61 | 1.40 | 1.46 |
| 39 | 8.29 | O 89% | 0.53 | 0.86 | 1.51 | 0.96 |
| 40 | 8.71 | O 72% | 0.99 | 1.31 | 0.90 | 1.07 |
| 41 | 8.78 | O 88% | 0.87 | 0.91 | 0.54 | 0.77 |
| 42 | 9.07 | O 81% | 0.89 | 1.12 | 0.56 | 0.86 |
| 43 | 9.08 | O 94% | 0.89 | 1.12 | 0.56 | 0.86 |
| 44 | 9.30 | O 81% | 0.59 | 1.04 | 1.00 | 0.88 |
| 45 | 9.35 | O 73% | 1.19 | 1.71 | 0.81 | 1.24 |
| 46 | 9.54 | O 85% | 1.33 | 1.63 | 1.04 | 1.33 |
| 47 | 9.69 | O 85% | 1.04 | 1.06 | 1.72 | 1.27 |
| 48 | 9.86 | O 87% | 1.26 | 1.13 | 1.08 | 1.15 |
| 49 | 9.97 | O 81% | 1.17 | 0.19 | 0.31 | 0.56 |
| 50 | 10.15 | O 87% | 1.27 | 0.33 | 0.66 | 0.75 |
| 51 | 10.36 | O 87% | 1.10 | 0.49 | 0.30 | 0.63 |
| 52 | 10.37 | O 90% | 1.12 | 0.23 | 0.50 | 0.62 |
| 53 | 10.71 | O 86% | 1.12 | 1.34 | 1.03 | 1.16 |
| 54 | 10.79 | O 94% | 1.56 | 1.62 | 1.17 | 1.45 |
| 55 | 10.95 | O 94% | 1.23 | 1.26 | 1.17 | 1.22 |
| 56 | 11.13 | O 88% | 0.54 | 0.59 | 0.92 | 0.68 |
| 57 | 11.48 | O 97% | 1.38 | 1.36 | 1.60 | 1.45 |
| 58 | 11.59 | O 90% | 0.59 | 0.54 | 0.55 | 0.56 |
| 59 | 12.18 | O 97% | 1.11 | 1.30 | 1.01 | 1.14 |
| 60 | 12.30 | O 92% | 1.01 | 1.52 | 0.86 | 1.13 |
| 61 | 12.32 | O 93% | 1.00 | 1.35 | 0.95 | 1.10 |
| 62 | 13.09 | O 94% | 0.80 | 1.08 | 0.66 | 0.85 |
| 63 | 13.23 | O 96% | 1.24 | 1.00 | 1.21 | 1.15 |
| 64 | 13.46 | O 93% | 0.79 | 1.08 | 0.73 | 0.87 |
| 65 | 13.81 | O 94% | 1.35 | 1.14 | 1.04 | 1.17 |
| 66 | 13.91 | O 95% | 1.24 | 0.89 | 0.99 | 1.04 |
| 67 | 13.97 | O 94% | 1.05 | 1.65 | 0.14 | 0.95 |
| 68 | 14.07 | O 94% | 1.11 | 1.50 | 0.41 | 1.01 |
| 69 | 14.18 | O 95% | 1.24 | 1.04 | 0.51 | 0.93 |
| 70 | 14.77 | O 98% | 1.11 | 1.36 | 0.89 | 1.12 |
| 71 | 14.84 | O 99% | 1.26 | 1.33 | 1.19 | 1.26 |
| 72 | 15.10 | O 96% | 1.50 | 1.35 | 1.14 | 1.33 |
| 73 | 15.11 | O 98% | 1.10 | 1.09 | 0.83 | 1.01 |
| 74 | 15.26 | O 97% | 0.89 | 1.00 | 1.13 | 1.01 |
| 75 | 15.69 | O 90% | 1.01 | 1.14 | 0.83 | 0.99 |
| 76 | 15.87 | O 96% | 1.12 | 0.87 | 0.26 | 0.75 |
| 77 | 15.99 | O 93% | 1.25 | 1.06 | 0.97 | 1.09 |
| 78 | 16.03 | O 99% | 1.21 | 1.18 | 0.70 | 1.03 |
| 79 | 16.15 | O 91% | 1.07 | 0.73 | 1.22 | 1.01 |
| 80 | 16.83 | O 97% | 1.18 | 1.11 | 1.42 | 1.24 |
| 81 | 17.07 | O 97% | 0.97 | 1.00 | 0.82 | 0.93 |
| 82 | 17.42 | O 96% | 1.21 | 0.88 | 0.86 | 0.98 |
| 83 | 17.62 | O 88% | 1.08 | 0.97 | 1.34 | 1.13 |
| 84 | 18.10 | O 92% | 1.47 | 1.00 | 1.09 | 1.19 |
| 85 | 18.28 | O 96% | 1.32 | 0.97 | 1.07 | 1.12 |
| 86 | 18.41 | O 92% | 0.71 | 0.67 | 1.39 | 0.92 |
| 87 | 18.47 | O 98% | 1.43 | 1.13 | 0.84 | 1.13 |
| 88 | 18.50 | O 97% | 1.37 | 1.06 | 0.86 | 1.10 |
| 89 | 19.11 | O 94% | 1.65 | 1.10 | 1.14 | 1.30 |
| 90 | 19.26 | O 92% | 1.68 | 1.43 | 0.96 | 1.36 |
| 91 | 19.40 | O 93% | 1.80 | 1.33 | 0.89 | 1.34 |
| 92 | 19.51 | O 90% | 1.49 | 0.84 | 0.98 | 1.10 |
| 93 | 20.43 | O 98% | 1.15 | 1.43 | 1.02 | 1.20 |
| 94 | 20.57 | O 98% | 1.14 | 1.46 | 0.95 | 1.18 |
| 95 | 20.69 | O 97% | 1.30 | 1.25 | 1.00 | 1.18 |
| 96 | 20.84 | O 97% | 1.21 | 1.29 | 0.93 | 1.14 |

Over the whole mesh, with the branches numbered by frequency at each wave vector:

| Branch | Range (THz) | Mean γ | Its standard deviation | Heat capacity at 300 K (k) | Mostly |
| --- | --- | --- | --- | --- | --- |
| 1 | 0.43 to 2.66 | 1.58 | 0.73 | 0.992 | Gd 48% |
| 2 | 0.52 to 2.74 | 1.28 | 0.55 | 0.991 | Gd 49% |
| 3 | 0.96 to 2.83 | 1.50 | 0.54 | 0.989 | Gd 51% |
| 4 | 1.63 to 2.85 | 1.04 | 0.55 | 0.987 | Gd 54% |
| 5 | 1.85 to 3.10 | 1.10 | 0.33 | 0.984 | Gd 56% |
| 6 | 2.45 to 3.22 | 1.16 | 0.41 | 0.982 | Gd 58% |
| 7 | 2.89 to 3.38 | 1.39 | 0.30 | 0.979 | Gd 57% |
| 8 | 3.00 to 3.46 | 1.32 | 0.28 | 0.977 | Gd 60% |
| 9 | 3.16 to 3.73 | 1.42 | 0.31 | 0.976 | Gd 62% |
| 10 | 3.26 to 3.83 | 1.35 | 0.31 | 0.975 | Gd 61% |
| 11 | 3.41 to 3.92 | 1.24 | 0.43 | 0.973 | Gd 60% |
| 12 | 3.47 to 4.00 | 1.10 | 0.42 | 0.971 | Gd 62% |
| 13 | 3.78 to 4.21 | 1.26 | 0.23 | 0.966 | Mn 43% |
| 14 | 4.01 to 4.45 | 1.26 | 0.29 | 0.964 | Mn 44% |
| 15 | 4.17 to 4.56 | 1.45 | 0.27 | 0.961 | Mn 47% |
| 16 | 4.25 to 4.62 | 1.46 | 0.28 | 0.960 | Mn 48% |
| 17 | 4.42 to 4.83 | 1.53 | 0.29 | 0.957 | Mn 45% |
| 18 | 4.45 to 4.93 | 1.64 | 0.25 | 0.955 | Mn 47% |
| 19 | 4.60 to 5.19 | 1.52 | 0.22 | 0.952 | Mn 44% |
| 20 | 4.62 to 5.39 | 1.53 | 0.22 | 0.949 | Mn 43% |
| 21 | 4.89 to 5.55 | 1.50 | 0.24 | 0.945 | Mn 41% |
| 22 | 4.99 to 5.63 | 1.44 | 0.21 | 0.942 | Mn 39% |
| 23 | 5.15 to 5.73 | 1.37 | 0.25 | 0.939 | Mn 38% |
| 24 | 5.21 to 5.88 | 1.42 | 0.20 | 0.936 | Mn 37% |
| 25 | 5.52 to 6.04 | 1.64 | 0.24 | 0.933 | Mn 43% |
| 26 | 5.58 to 6.20 | 1.75 | 0.22 | 0.930 | Mn 48% |
| 27 | 5.71 to 6.25 | 1.79 | 0.24 | 0.926 | Mn 42% |
| 28 | 5.88 to 6.34 | 1.82 | 0.21 | 0.923 | Mn 43% |
| 29 | 6.06 to 6.45 | 1.78 | 0.24 | 0.919 | Mn 41% |
| 30 | 6.28 to 6.68 | 1.67 | 0.28 | 0.916 | Mn 42% |
| 31 | 6.50 to 7.21 | 1.59 | 0.28 | 0.908 | Mn 39% |
| 32 | 6.61 to 7.31 | 1.61 | 0.25 | 0.904 | Mn 38% |
| 33 | 6.85 to 7.45 | 1.53 | 0.32 | 0.898 | Mn 36% |
| 34 | 7.00 to 7.52 | 1.38 | 0.29 | 0.894 | O 35% |
| 35 | 7.11 to 7.57 | 1.22 | 0.21 | 0.890 | O 51% |
| 36 | 7.42 to 7.66 | 1.21 | 0.21 | 0.886 | O 52% |
| 37 | 7.58 to 7.88 | 1.10 | 0.20 | 0.882 | O 55% |
| 38 | 7.62 to 8.02 | 1.20 | 0.25 | 0.879 | O 61% |
| 39 | 8.14 to 8.53 | 1.10 | 0.21 | 0.866 | O 73% |
| 40 | 8.28 to 8.68 | 1.00 | 0.20 | 0.862 | O 76% |
| 41 | 8.66 to 9.04 | 1.06 | 0.10 | 0.849 | O 75% |
| 42 | 8.73 to 9.06 | 1.02 | 0.11 | 0.845 | O 80% |
| 43 | 8.96 to 9.40 | 1.00 | 0.19 | 0.839 | O 85% |
| 44 | 9.05 to 9.51 | 0.97 | 0.16 | 0.835 | O 83% |
| 45 | 9.30 to 9.83 | 1.12 | 0.19 | 0.828 | O 82% |
| 46 | 9.31 to 9.88 | 1.20 | 0.20 | 0.824 | O 84% |
| 47 | 9.61 to 9.95 | 0.96 | 0.16 | 0.819 | O 87% |
| 48 | 9.72 to 10.11 | 0.96 | 0.11 | 0.815 | O 86% |
| 49 | 9.97 to 10.41 | 0.90 | 0.15 | 0.805 | O 88% |
| 50 | 10.19 to 10.52 | 0.94 | 0.12 | 0.800 | O 90% |
| 51 | 10.35 to 10.72 | 0.95 | 0.15 | 0.794 | O 93% |
| 52 | 10.40 to 10.81 | 0.94 | 0.14 | 0.790 | O 93% |
| 53 | 10.51 to 11.18 | 1.10 | 0.09 | 0.782 | O 93% |
| 54 | 10.76 to 11.22 | 1.15 | 0.09 | 0.778 | O 93% |
| 55 | 10.96 to 11.45 | 1.19 | 0.12 | 0.769 | O 94% |
| 56 | 11.15 to 11.58 | 1.17 | 0.11 | 0.763 | O 93% |
| 57 | 11.45 to 11.87 | 1.16 | 0.11 | 0.755 | O 93% |
| 58 | 11.66 to 12.08 | 1.08 | 0.12 | 0.748 | O 93% |
| 59 | 11.91 to 12.32 | 1.07 | 0.10 | 0.739 | O 93% |
| 60 | 12.16 to 12.48 | 1.11 | 0.06 | 0.731 | O 93% |
| 61 | 12.36 to 12.84 | 1.02 | 0.11 | 0.724 | O 93% |
| 62 | 12.48 to 13.12 | 0.94 | 0.11 | 0.717 | O 93% |
| 63 | 12.81 to 13.23 | 0.83 | 0.06 | 0.706 | O 94% |
| 64 | 12.90 to 13.44 | 0.80 | 0.04 | 0.700 | O 93% |
| 65 | 13.35 to 14.08 | 1.01 | 0.04 | 0.679 | O 94% |
| 66 | 13.62 to 14.18 | 1.00 | 0.04 | 0.673 | O 94% |
| 67 | 13.94 to 14.58 | 0.95 | 0.08 | 0.660 | O 93% |
| 68 | 14.14 to 14.64 | 0.93 | 0.10 | 0.653 | O 94% |
| 69 | 14.26 to 14.77 | 0.93 | 0.07 | 0.647 | O 95% |
| 70 | 14.53 to 14.94 | 0.97 | 0.08 | 0.641 | O 96% |
| 71 | 14.87 to 15.24 | 1.09 | 0.09 | 0.631 | O 96% |
| 72 | 14.96 to 15.36 | 1.12 | 0.10 | 0.626 | O 95% |
| 73 | 15.12 to 15.53 | 1.12 | 0.09 | 0.620 | O 96% |
| 74 | 15.25 to 15.64 | 1.09 | 0.09 | 0.615 | O 95% |
| 75 | 15.43 to 15.99 | 1.13 | 0.09 | 0.607 | O 96% |
| 76 | 15.68 to 16.06 | 1.12 | 0.10 | 0.599 | O 95% |
| 77 | 15.86 to 16.55 | 1.10 | 0.08 | 0.592 | O 96% |
| 78 | 16.03 to 16.64 | 1.05 | 0.06 | 0.584 | O 96% |
| 79 | 16.20 to 16.85 | 0.97 | 0.06 | 0.575 | O 95% |
| 80 | 16.51 to 17.04 | 0.96 | 0.08 | 0.568 | O 96% |
| 81 | 16.79 to 17.43 | 0.93 | 0.07 | 0.554 | O 94% |
| 82 | 17.10 to 17.71 | 0.96 | 0.05 | 0.543 | O 93% |
| 83 | 17.61 to 18.20 | 1.04 | 0.06 | 0.529 | O 94% |
| 84 | 17.76 to 18.29 | 1.08 | 0.09 | 0.520 | O 95% |
| 85 | 18.22 to 18.62 | 1.14 | 0.07 | 0.510 | O 95% |
| 86 | 18.33 to 18.74 | 1.13 | 0.07 | 0.506 | O 95% |
| 87 | 18.48 to 18.91 | 1.13 | 0.10 | 0.499 | O 96% |
| 88 | 18.53 to 19.01 | 1.12 | 0.12 | 0.496 | O 94% |
| 89 | 19.01 to 19.41 | 1.27 | 0.08 | 0.482 | O 94% |
| 90 | 19.08 to 19.52 | 1.24 | 0.07 | 0.478 | O 93% |
| 91 | 19.33 to 20.32 | 1.18 | 0.04 | 0.455 | O 94% |
| 92 | 19.51 to 20.48 | 1.18 | 0.03 | 0.449 | O 94% |
| 93 | 20.44 to 20.83 | 1.20 | 0.01 | 0.434 | O 95% |
| 94 | 20.49 to 20.89 | 1.20 | 0.01 | 0.432 | O 94% |
| 95 | 20.71 to 21.03 | 1.15 | 0.02 | 0.426 | O 95% |
| 96 | 20.78 to 21.05 | 1.16 | 0.02 | 0.423 | O 94% |

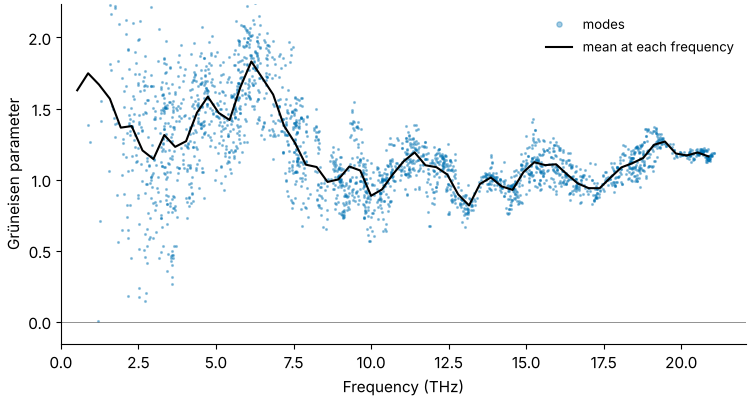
The volume Grüneisen parameters of 2,500 modes of F2 picked at random from the mesh, of which 9 lie outside the plot. A positive one softens as the crystal swells. Modes with a negative one hold 0.1% of the heat capacity at 300 K.

#### Expansion to first order

Warming at a fixed cell builds up a thermal pressure, positive in compression, whose slope with temperature is Σ c·γᵢ/V over the modes, where c is a mode's heat capacity. Letting the cell yield turns that into α = S·Σ c·γ/V. At 300 K, Cv = 2.3150 k per atom and V = 11.989 Å³ per atom, so Cv/V = 2.6659 MPa/K.

| Direction | γ, weighted by heat capacity | Thermal pressure's slope (MPa/K) | α (10⁻⁶/K) |
| --- | --- | --- | --- |
| xx | 1.265 | 3.372 | 4.90 |
| yy | 1.226 | 3.269 | 6.56 |
| zz | 1.201 | 3.202 | 10.79 |
| yz | 0.000 | 0.000 | 0.00 |
| xz | 0.058 | 0.155 | 1.27 |
| xy | 0.000 | 0.000 | 0.00 |

The first three add up to a volume coefficient of 22.2×10⁻⁶/K, and the shears are engineering strains. The tensor's principal values are 4.8, 6.6, 10.9×10⁻⁶/K. Zero-point motion alone swells the static cell by 0.66% in volume. The heat capacity at constant pressure adds T·V·α·C·α, which is 0.0189 k per atom at 300 K.

| T (K) | γ = αBV/Cv | α along a (10⁻⁶/K) | along b | along c | α volume | Volume over the static one (%) | Cp (J/(K mol of atoms)) |
| --- | --- | --- | --- | --- | --- | --- | --- |
| 30 | 1.489 | −0.08 | 0.06 | 0.95 | 1.21 | 0.660 | 0.857 |
| 40 | 1.459 | −0.02 | 0.18 | 1.72 | 2.37 | 0.662 | 1.714 |
| 50 | 1.447 | 0.14 | 0.39 | 2.48 | 3.69 | 0.665 | 2.690 |
| 75 | 1.413 | 0.76 | 1.17 | 4.08 | 7.00 | 0.678 | 5.227 |
| 100 | 1.369 | 1.44 | 2.07 | 5.29 | 9.93 | 0.699 | 7.659 |
| 125 | 1.329 | 2.09 | 2.94 | 6.23 | 12.46 | 0.727 | 9.905 |
| 150 | 1.298 | 2.67 | 3.73 | 6.99 | 14.64 | 0.761 | 11.927 |
| 200 | 1.256 | 3.65 | 5.00 | 8.15 | 18.07 | 0.844 | 15.240 |
| 250 | 1.232 | 4.37 | 5.91 | 8.95 | 20.51 | 0.940 | 17.663 |
| 300 | 1.218 | 4.90 | 6.56 | 9.51 | 22.24 | 1.047 | 19.405 |
| 350 | 1.209 | 5.28 | 7.02 | 9.90 | 23.47 | 1.162 | 20.668 |
| 400 | 1.203 | 5.56 | 7.35 | 10.19 | 24.37 | 1.282 | 21.601 |
| 450 | 1.199 | 5.77 | 7.60 | 10.39 | 25.03 | 1.405 | 22.306 |
| 500 | 1.196 | 5.93 | 7.78 | 10.55 | 25.53 | 1.532 | 22.852 |
| 600 | 1.192 | 6.15 | 8.04 | 10.77 | 26.23 | 1.791 | 23.633 |
| 700 | 1.190 | 6.29 | 8.21 | 10.91 | 26.67 | 2.055 | 24.161 |
| 800 | 1.188 | 6.38 | 8.32 | 11.00 | 26.97 | 2.324 | 24.544 |
| 900 | 1.187 | 6.45 | 8.39 | 11.06 | 27.17 | 2.594 | 24.838 |
| 1000 | 1.187 | 6.50 | 8.45 | 11.11 | 27.32 | 2.867 | 25.076 |

Under 30 K the mesh is too coarse for the few modes that count.

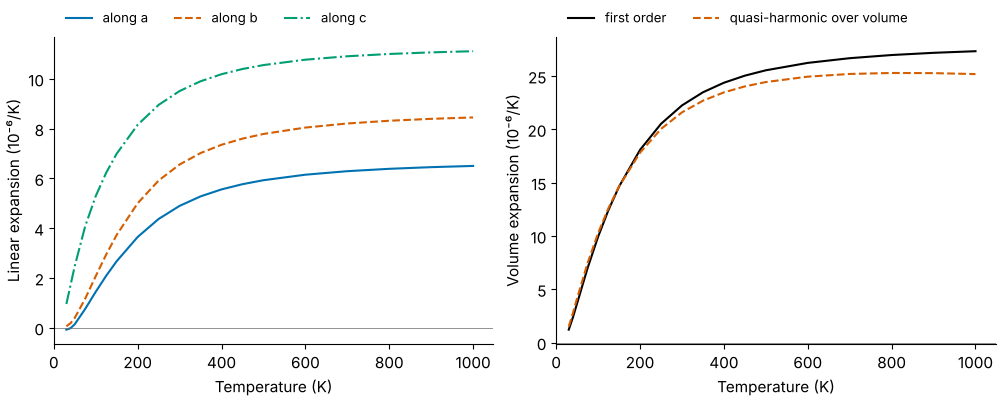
The coefficients of thermal expansion of F2, along the conventional cell's axes to first order (left) and of its volume (right). The quasi-harmonic curve ends where its least free energy leaves the volumes in the fit, or at 1,000 K.

#### The quasi-harmonic approximation over volume

At each of these volumes the cell's shape and the atoms were relaxed in the static potential, and the phonons were calculated again. Energies are in meV per atom, the static one being measured from the static minimum.

| Change (%) | Volume (Å³/atom) | Static energy | Static pressure (GPa) | Lowest mode (THz) | Mean (THz) | Phonons' free energy at 0 K | 300 K | 600 K | 900 K | In the fit |
| --- | --- | --- | --- | --- | --- | --- | --- | --- | --- | --- |
| −3.5 | 11.570 | 7.25 | 5.752 | 0.48 | 11.003 | 68.26 | 42.78 | −39.82 | −159.27 | no |
| −2.0 | 11.749 | 2.29 | 3.128 | 0.46 | 10.812 | 67.07 | 40.99 | −42.82 | −163.59 | no |
| −1.0 | 11.869 | 0.56 | 1.513 | 0.45 | 10.690 | 66.31 | 39.83 | −44.79 | −166.44 | yes |
| 0.0 | 11.989 | 0.00 | 0.000 | 0.43 | 10.571 | 65.58 | 38.68 | −46.75 | −169.28 | yes |
| 1.0 | 12.109 | 0.53 | −1.406 | 0.41 | 10.458 | 64.88 | 37.55 | −48.69 | −172.08 | yes |
| 2.0 | 12.229 | 2.08 | −2.700 | 0.39 | 10.351 | 64.21 | 36.45 | −50.59 | −174.85 | yes |
| 3.5 | 12.409 | 6.09 | −4.399 | 0.36 | 10.204 | 63.30 | 34.89 | −53.31 | −178.81 | yes |
| 5.0 | 12.589 | 11.81 | −5.723 | 0.33 | 10.084 | 62.56 | 33.52 | −55.73 | −182.35 | yes |
| 7.0 | 12.828 | 21.17 | −6.650 | 0.30 | 9.994 | 62.00 | 32.35 | −57.86 | −185.47 | yes |
| 9.5 | 13.128 | 34.58 | −7.671 | 0.32 | 9.881 | 61.30 | 30.96 | −60.38 | −189.18 | yes |

Modes that are imaginary or under 0.1 THz are left out of the sums, and take their entropy with them. So the fit uses the longest run of volumes round the static one in which a real lowest mode keeps a third of its frequency, the share that is left out changes by under 0.05%, the cell relaxed, and the results lie on smooth curves.

The static energy is fitted by a third-order Birch–Murnaghan curve, which gives the calculated pressures within 0.25 GPa, and the phonons' free energy by a parabola, which misses it at 300 K by at most 0.135 meV per atom. Their sum F is least at the equilibrium volume. There B = V·∂²F/∂V², α = (∂s/∂V)/B with s the entropy, and Cp = Cv + T·V·B·α².

| T (K) | Volume (Å³/atom) | B (GPa) | α volume (10⁻⁶/K) | The same to first order | Cp (J/(K mol of atoms)) |
| --- | --- | --- | --- | --- | --- |
| 0 | 12.0647 | 157.2 | 0.0 | 0.0 | 0.000 |
| 50 | 12.0657 | 157.1 | 4.2 | 3.7 | 2.743 |
| 75 | 12.0672 | 156.9 | 7.5 | 7.0 | 5.300 |
| 100 | 12.0701 | 156.5 | 10.3 | 9.9 | 7.744 |
| 125 | 12.0735 | 156.1 | 12.6 | 12.5 | 9.999 |
| 150 | 12.0776 | 155.7 | 14.6 | 14.6 | 12.027 |
| 200 | 12.0874 | 154.8 | 17.8 | 18.1 | 15.345 |
| 250 | 12.0990 | 153.7 | 20.0 | 20.5 | 17.764 |
| 300 | 12.1116 | 152.7 | 21.6 | 22.2 | 19.498 |
| 350 | 12.1248 | 151.6 | 22.7 | 23.5 | 20.750 |
| 400 | 12.1390 | 150.5 | 23.5 | 24.4 | 21.671 |
| 450 | 12.1535 | 149.5 | 24.0 | 25.0 | 22.364 |
| 500 | 12.1683 | 148.4 | 24.4 | 25.5 | 22.897 |
| 600 | 12.1982 | 146.4 | 24.9 | 26.2 | 23.652 |
| 700 | 12.2290 | 144.5 | 25.2 | 26.7 | 24.154 |
| 800 | 12.2598 | 142.7 | 25.3 | 27.0 | 24.507 |
| 900 | 12.2907 | 141.0 | 25.3 | 27.2 | 24.769 |
| 1000 | 12.3218 | 139.4 | 25.2 | 27.3 | 24.971 |

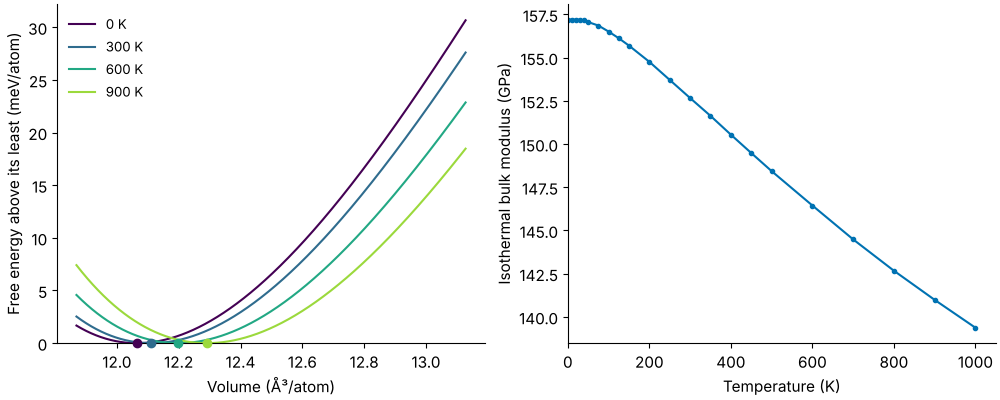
The fitted quasi-harmonic free energy of F2 against volume, each curve measured from its own lowest value, with a dot on each minimum that lies inside the range (left). The bulk modulus is the curvature at the minimum (right).

#### Error bars

The first-order calculation was repeated with a supercell of 1440 atoms, a mesh of 8×8×4 and strains of ±1.0%. Its lowest mode is 0.51 THz. At 300 K the two runs give the following.

| Run | α along a (10⁻⁶/K) | along b | along c | α volume | γ = αBV/Cv | Static B (GPa) | Cp (J/(K mol of atoms)) | Entropy (J/(K mol of atoms)) |
| --- | --- | --- | --- | --- | --- | --- | --- | --- |
| Main | 4.90 | 6.56 | 9.51 | 22.24 | 1.22 | 146.04 | 19.41 | 19.38 |
| Repeated | 4.91 | 6.52 | 9.49 | 22.20 | 1.22 | 145.99 | 19.40 | 19.38 |

The fit over volume was repeated without an outer volume.

| Fit | B (GPa) | α volume (10⁻⁶/K) |
| --- | --- | --- |
| All volumes | 152.66 | 21.59 |
| Without the smallest | 157.07 | 21.55 |
| Without the largest | 150.37 | 21.81 |

| Value | Source | Arithmetic | Change |
| --- | --- | --- | --- |
| Volume expansion, first order (10⁻⁶/K) | supercell, mesh and strain | 22.20 − 22.24 | −0.04 |
| Volume expansion, first order (10⁻⁶/K) | the two theories | 21.59 − 22.24 | −0.65 |
| Volume expansion, quasi-harmonic over volume (10⁻⁶/K) | the two theories | 22.24 − 21.59 | 0.65 |
| Volume expansion, quasi-harmonic over volume (10⁻⁶/K) | the fit's range | 21.81 − 21.59 | 0.22 |
| Grüneisen parameter, αBV/Cv | supercell, mesh and strain | 1.22 − 1.22 | 0.00 |
| Grüneisen parameter, αBV/Cv | the two theories | −0.65 × 0.0548, which is BV/Cv in 10⁶ K | −0.04 |
| Cp (J/(K mol of atoms)) | supercell, mesh and strain | 19.40 − 19.41 | −0.01 |
| Cp (J/(K mol of atoms)) | the expansion's bar | 2 × 0.65/22.24 × 0.16, which is Cp − Cv | 0.01 |
| Vibrational entropy (J/(K mol of atoms)) | supercell, mesh and strain | 19.38 − 19.38 | 0.00 |
| Static bulk modulus (GPa) | supercell, mesh and strain | 145.99 − 146.04 | −0.05 |
| Bulk modulus, quasi-harmonic over volume (GPa) | the fit's range | 157.07 − 152.66 | 4.41 |

A value's bar is the root of the sum of the squares of its changes, and at least one in the last place that is printed.

### The polymorph's values

| At 300 K | Value | Error bar | The bar covers |
| --- | --- | --- | --- |
| Volume expansion, first order (10⁻⁶/K) | 22.2 | ±0.7 | supercell, mesh and strain; the two theories |
| Volume expansion, quasi-harmonic over volume (10⁻⁶/K) | 21.6 | ±0.7 | the two theories; the fit's range |
| Grüneisen parameter, αBV/Cv | 1.22 | ±0.04 | supercell, mesh and strain; the two theories |
| Cp (J/(K mol of atoms)) | 19.41 | ±0.01 | supercell, mesh and strain; the expansion's bar |
| Vibrational entropy (J/(K mol of atoms)) | 19.38 | ±0.01 | supercell, mesh and strain |
| Static bulk modulus (GPa) | 146.0 | ±0.1 | supercell, mesh and strain |
| Bulk modulus, quasi-harmonic over volume (GPa) | 152.7 | ±4.4 | the fit's range |
| Cp (J/(g K)) | 0.375 | ±0.001 | supercell, mesh and strain; the expansion's bar |
| Debye temperature of the hot limit, from the mean square frequency (K) | 739 | not calculated | nothing |

The linear expansion of F2 at 300 K, to first order and in 10⁻⁶/K, is:

| Run | Along a | Along b | Along c | Least principal value | Middle | Greatest |
| --- | --- | --- | --- | --- | --- | --- |
| Main | 4.9 | 6.6 | 9.5 | 4.8 | 6.6 | 10.9 |
| Repeated with other settings | 4.9 | 6.5 | 9.5 | 4.8 | 6.5 | 10.8 |

No bar covers anharmonicity beyond the quasi-harmonic level or the functional's error. The potential has no spins, so magnetic order, its heat capacity and its coupling to the lattice are left out. No separate long-range electric term is added to the phonons, so the splitting of longitudinal from transverse optical modes is missing at Γ and rough near it. Values above room temperature assume that the phase survives.

## Thermal conductivity of the lattice of polymorph F2

The phonons here are calculated in the learned interatomic potential that was used for the structure search.

Phonons carry heat in two ways. Each mode travels as a particle until it is scattered, which gives κ = Σ c·v·v·τ/V from its heat capacity c, group velocity v and lifetime τ. Where branches lie closer together than their widths, heat also passes between them like a wave. That second part, the coherence, comes from the terms of the Green–Kubo formula that join two different branches at one wave vector, each weighted by a Lorentzian of their difference in frequency with the sum of their widths. It is negligible in simple crystals, but its share grows with temperature, and it can dominate in large or soft cells. Both need the modes' widths, and so the cubic part of the energy.

Polymorph F2's values are those of ordering F2-1 (P2_1/c, 32 atoms) alone. It stands for 100% of the weight at 300 K, which is its own and that of any other orderings that weren't calculated and are assigned to it. It is periodic, so disorder among the sites isn't included.

### Polymorph F2

The structure (32 atoms in the primitive cell) is at rest in the potential, and its harmonic constants come from a supercell of 3424 atoms.

#### How anharmonic it is

Six supercells were drawn at each temperature from the harmonic phonons' own distribution of displacements, with zero-point motion and without modes under 0.3 THz. The measure is the rms of the force that the harmonic constants miss, over the rms of the whole force. The test's supercell is smaller than the phonons', and has harmonic constants of its own. Perturbation theory is taken here to be rough where that passes 0.4.

| T (K) | All atoms | O | Mn | Sb | Gd |
| --- | --- | --- | --- | --- | --- |
| 100 | 0.169 | 0.159 | 0.204 | 0.187 | 0.162 |
| 300 | 0.196 | 0.190 | 0.265 | 0.192 | 0.195 |
| 600 | 0.258 | 0.251 | 0.329 | 0.242 | 0.278 |

#### Third-order force constants

Each atom of the primitive cell was moved by ±0.03 Å along each axis, together with each atom within 5.31 Å of it, in a supercell of 160 atoms. That took 58,176 supercells. From the force F on a third atom, Φ = −[F(+,+) − F(+,−) − F(−,+) + F(−,−)]/(4h²), where h is the step. The constants were kept for the 40,328 ordered sets of three atoms, the first in the primitive cell, that all lie within that range of one another. They should not depend on the order of the three, and averaging over the orders changed them by 0.50%. They should also sum to zero over any one atom, since moving the whole crystal costs nothing. The cut-off breaks that rule slightly, and restoring it changed them by 1.04%.

#### Widths

A mode decays into two others, or merges with one, at a rate given by the golden rule, and its width is that rate over 2π. The sum runs over a mesh of 168 wave vectors, of which 52 are distinct, with tetrahedra for the conservation of energy. Natural isotopes add a width that doesn't depend on temperature. Widths here are full widths in THz, and a lifetime is τ = 1/(2π × width). These are the optical modes at Γ. The rule fails for a mode that is wider than its frequency, and overstates the isotopes' width in a flat branch. No separate long-range electric term is added to the phonons, so the splitting of longitudinal from transverse optical modes is missing at Γ and rough near it.

| Mode | THz | Width at 100 K | 300 K | 600 K | From isotopes | Lifetime at 300 K (ps) |
| --- | --- | --- | --- | --- | --- | --- |
| 4 | 2.19 | 0.0038 | 0.0190 | 0.0410 | 0.0001 | 8.35 |
| 5 | 2.31 | 0.0015 | 0.0092 | 0.0205 | 0.0001 | 17.2 |
| 6 | 2.76 | 0.0048 | 0.0225 | 0.0481 | 0.0001 | 7.03 |
| 7 | 3.28 | 0.0040 | 0.0205 | 0.0452 | 0.0009 | 7.43 |
| 8 | 3.30 | 0.0029 | 0.0167 | 0.0370 | 0.0001 | 9.46 |
| 9 | 3.41 | 0.0047 | 0.0293 | 0.0667 | 0.0006 | 5.31 |
| 10 | 3.86 | 0.0069 | 0.0395 | 0.0872 | 0.0005 | 3.98 |
| 11 | 3.88 | 0.0084 | 0.0476 | 0.1056 | 0.0004 | 3.31 |
| 12 | 3.97 | 0.0052 | 0.0288 | 0.0635 | 0.0003 | 5.48 |
| 13 | 3.97 | 0.0090 | 0.0526 | 0.1163 | 0.0002 | 3.01 |
| 14 | 4.19 | 0.0130 | 0.0647 | 0.1397 | 0.0002 | 2.45 |
| 15 | 4.59 | 0.0075 | 0.0412 | 0.0905 | 0.0004 | 3.82 |
| 16 | 4.62 | 0.0090 | 0.0495 | 0.1091 | 0.0002 | 3.20 |
| 17 | 4.66 | 0.0145 | 0.0687 | 0.1477 | 0.0001 | 2.31 |
| 18 | 4.81 | 0.0079 | 0.0477 | 0.1066 | 0.0005 | 3.30 |
| 19 | 4.84 | 0.0110 | 0.0571 | 0.1245 | 0.0003 | 2.77 |
| 20 | 5.00 | 0.0072 | 0.0438 | 0.0984 | 0.0002 | 3.62 |
| 21 | 5.16 | 0.0138 | 0.0685 | 0.1487 | 0.0002 | 2.32 |
| 22 | 5.21 | 0.0095 | 0.0531 | 0.1170 | 0.0001 | 2.99 |
| 23 | 5.37 | 0.0138 | 0.0672 | 0.1466 | 0.0001 | 2.36 |
| 24 | 5.38 | 0.0066 | 0.0406 | 0.0910 | 0.0006 | 3.87 |
| 25 | 5.49 | 0.0156 | 0.0662 | 0.1415 | 0.0003 | 2.39 |
| 26 | 5.66 | 0.0112 | 0.0564 | 0.1227 | 0.0002 | 2.81 |
| 27 | 5.73 | 0.0273 | 0.1121 | 0.2388 | 0.0003 | 1.42 |
| 28 | 6.00 | 0.0242 | 0.0990 | 0.2096 | 0.0005 | 1.60 |
| 29 | 6.04 | 0.0241 | 0.0997 | 0.2116 | 0.0004 | 1.59 |
| 30 | 6.29 | 0.0334 | 0.1355 | 0.2862 | 0.0008 | 1.17 |
| 31 | 7.20 | 0.0262 | 0.1011 | 0.2142 | 0.0005 | 1.57 |
| 32 | 7.30 | 0.0367 | 0.1540 | 0.3329 | 0.0003 | 1.03 |
| 33 | 7.33 | 0.0251 | 0.0947 | 0.2005 | 0.0006 | 1.67 |
| 34 | 7.43 | 0.0339 | 0.1449 | 0.3149 | 0.0006 | 1.09 |
| 35 | 7.57 | 0.0282 | 0.1071 | 0.2295 | 0.0024 | 1.45 |
| 36 | 7.58 | 0.0231 | 0.0907 | 0.1962 | 0.0021 | 1.72 |
| 37 | 7.60 | 0.0345 | 0.1498 | 0.3268 | 0.0005 | 1.06 |
| 38 | 7.95 | 0.0369 | 0.1384 | 0.2944 | 0.0003 | 1.15 |
| 39 | 8.29 | 0.0359 | 0.1417 | 0.3050 | 0.0011 | 1.11 |
| 40 | 8.71 | 0.0324 | 0.1428 | 0.3162 | 0.0005 | 1.11 |
| 41 | 8.78 | 0.0404 | 0.1497 | 0.3214 | 0.0007 | 1.06 |
| 42 | 9.07 | 0.0562 | 0.1941 | 0.4128 | 0.0005 | 0.818 |
| 43 | 9.08 | 0.0421 | 0.1628 | 0.3515 | 0.0007 | 0.973 |
| 44 | 9.30 | 0.0379 | 0.1478 | 0.3186 | 0.0010 | 1.07 |
| 45 | 9.35 | 0.0658 | 0.2268 | 0.4823 | 0.0006 | 0.700 |
| 46 | 9.54 | 0.0696 | 0.2328 | 0.4953 | 0.0007 | 0.682 |
| 47 | 9.69 | 0.0489 | 0.1830 | 0.3954 | 0.0009 | 0.866 |
| 48 | 9.86 | 0.0443 | 0.1534 | 0.3271 | 0.0013 | 1.03 |
| 49 | 9.97 | 0.0436 | 0.1396 | 0.2912 | 0.0003 | 1.14 |
| 50 | 10.15 | 0.0387 | 0.1321 | 0.2821 | 0.0007 | 1.20 |
| 51 | 10.36 | 0.0412 | 0.1458 | 0.3121 | 0.0008 | 1.09 |
| 52 | 10.37 | 0.0396 | 0.1446 | 0.3139 | 0.0011 | 1.09 |
| 53 | 10.71 | 0.0550 | 0.1839 | 0.3891 | 0.0009 | 0.861 |
| 54 | 10.79 | 0.0935 | 0.3002 | 0.6428 | 0.0009 | 0.528 |
| 55 | 10.95 | 0.0783 | 0.2460 | 0.5184 | 0.0017 | 0.643 |
| 56 | 11.13 | 0.0501 | 0.1395 | 0.2851 | 0.0007 | 1.13 |
| 57 | 11.48 | 0.0732 | 0.2178 | 0.4500 | 0.0007 | 0.728 |
| 58 | 11.59 | 0.0577 | 0.1763 | 0.3661 | 0.0007 | 0.899 |
| 59 | 12.18 | 0.0666 | 0.1955 | 0.4071 | 0.0009 | 0.810 |
| 60 | 12.30 | 0.0835 | 0.2074 | 0.4122 | 0.0016 | 0.761 |
| 61 | 12.32 | 0.0769 | 0.1947 | 0.3881 | 0.0019 | 0.810 |
| 62 | 13.09 | 0.0737 | 0.1812 | 0.3610 | 0.0019 | 0.869 |
| 63 | 13.23 | 0.1326 | 0.3112 | 0.6133 | 0.0005 | 0.511 |
| 64 | 13.46 | 0.0939 | 0.2140 | 0.4181 | 0.0001 | 0.743 |
| 65 | 13.81 | 0.0894 | 0.2254 | 0.4491 | 0.0022 | 0.699 |
| 66 | 13.91 | 0.0890 | 0.2187 | 0.4329 | 0.0024 | 0.720 |
| 67 | 13.97 | 0.0829 | 0.2124 | 0.4235 | 0.0013 | 0.745 |
| 68 | 14.07 | 0.0704 | 0.1851 | 0.3716 | 0.0014 | 0.854 |
| 69 | 14.18 | 0.0543 | 0.1434 | 0.2874 | 0.0007 | 1.10 |
| 70 | 14.77 | 0.0888 | 0.2170 | 0.4298 | 0.0027 | 0.725 |
| 71 | 14.84 | 0.1047 | 0.2723 | 0.5455 | 0.0009 | 0.583 |
| 72 | 15.10 | 0.1088 | 0.2587 | 0.5102 | 0.0018 | 0.611 |
| 73 | 15.11 | 0.0952 | 0.2602 | 0.5253 | 0.0018 | 0.608 |
| 74 | 15.26 | 0.0766 | 0.2030 | 0.4079 | 0.0013 | 0.779 |
| 75 | 15.69 | 0.0911 | 0.2281 | 0.4532 | 0.0020 | 0.692 |
| 76 | 15.87 | 0.0993 | 0.2072 | 0.3948 | 0.0014 | 0.763 |
| 77 | 15.99 | 0.1108 | 0.2513 | 0.4909 | 0.0025 | 0.627 |
| 78 | 16.03 | 0.0912 | 0.1899 | 0.3623 | 0.0030 | 0.825 |
| 79 | 16.15 | 0.0695 | 0.1562 | 0.3036 | 0.0012 | 1.01 |
| 80 | 16.83 | 0.1741 | 0.3250 | 0.6059 | 0.0018 | 0.487 |
| 81 | 17.07 | 0.1165 | 0.2254 | 0.4236 | 0.0011 | 0.703 |
| 82 | 17.42 | 0.1379 | 0.2762 | 0.5222 | 0.0023 | 0.572 |
| 83 | 17.62 | 0.1139 | 0.2405 | 0.4594 | 0.0006 | 0.660 |
| 84 | 18.10 | 0.1462 | 0.2783 | 0.5175 | 0.0037 | 0.564 |
| 85 | 18.28 | 0.1532 | 0.2852 | 0.5276 | 0.0015 | 0.555 |
| 86 | 18.41 | 0.1452 | 0.2680 | 0.4939 | 0.0044 | 0.584 |
| 87 | 18.47 | 0.1882 | 0.3397 | 0.6234 | 0.0053 | 0.461 |
| 88 | 18.50 | 0.1768 | 0.3208 | 0.5889 | 0.0061 | 0.487 |
| 89 | 19.11 | 0.1899 | 0.3135 | 0.5637 | 0.0051 | 0.500 |
| 90 | 19.26 | 0.1465 | 0.2473 | 0.4466 | 0.0095 | 0.620 |
| 91 | 19.40 | 0.1514 | 0.2508 | 0.4509 | 0.0038 | 0.625 |
| 92 | 19.51 | 0.2130 | 0.3414 | 0.6088 | 0.0014 | 0.464 |
| 93 | 20.43 | 0.2301 | 0.3596 | 0.6353 | 0.0022 | 0.440 |
| 94 | 20.57 | 0.2436 | 0.3819 | 0.6747 | 0.0163 | 0.400 |
| 95 | 20.69 | 0.2545 | 0.3970 | 0.7004 | 0.0135 | 0.388 |
| 96 | 20.84 | 0.2568 | 0.4063 | 0.7189 | 0.0152 | 0.378 |

Over the whole mesh at 300 K, with the branches numbered by frequency and the means weighted by heat capacity:

| Branch | Mean THz | Heat capacity (kJ/(m³ K)) | Mean speed (km/s) | Mean width (THz) | Particle conductivity (mW/(m K)) |
| --- | --- | --- | --- | --- | --- |
| 1 | 1.92 | 35.5 | 1.974 | 0.0168 | 955.4 |
| 2 | 2.05 | 35.4 | 1.935 | 0.0179 | 1111.7 |
| 3 | 2.28 | 35.4 | 1.799 | 0.0196 | 860.6 |
| 4 | 2.46 | 35.5 | 1.396 | 0.0208 | 348.1 |
| 5 | 2.75 | 35.4 | 1.259 | 0.0234 | 330.8 |
| 6 | 2.95 | 35.3 | 1.228 | 0.0251 | 206.1 |
| 7 | 3.17 | 35.2 | 0.746 | 0.0300 | 45.8 |
| 8 | 3.28 | 35.2 | 0.624 | 0.0299 | 31.5 |
| 9 | 3.40 | 35.1 | 0.672 | 0.0322 | 32.3 |
| 10 | 3.47 | 35.1 | 0.715 | 0.0337 | 32.6 |
| 11 | 3.61 | 35.0 | 0.738 | 0.0341 | 34.4 |
| 12 | 3.73 | 34.9 | 0.719 | 0.0349 | 31.6 |
| 13 | 4.01 | 34.8 | 0.670 | 0.0354 | 28.5 |
| 14 | 4.18 | 34.7 | 0.757 | 0.0369 | 35.7 |
| 15 | 4.31 | 34.6 | 0.677 | 0.0422 | 26.1 |
| 16 | 4.41 | 34.5 | 0.653 | 0.0460 | 21.0 |
| 17 | 4.54 | 34.4 | 0.710 | 0.0489 | 22.5 |
| 18 | 4.65 | 34.4 | 0.718 | 0.0536 | 20.9 |
| 19 | 4.83 | 34.2 | 0.881 | 0.0530 | 35.8 |
| 20 | 4.98 | 34.1 | 0.986 | 0.0566 | 37.1 |
| 21 | 5.14 | 34.0 | 0.893 | 0.0562 | 31.4 |
| 22 | 5.30 | 33.9 | 1.024 | 0.0580 | 42.0 |
| 23 | 5.46 | 33.8 | 1.043 | 0.0614 | 40.2 |
| 24 | 5.57 | 33.7 | 0.961 | 0.0683 | 32.0 |
| 25 | 5.73 | 33.6 | 0.887 | 0.0786 | 21.5 |
| 26 | 5.88 | 33.4 | 0.865 | 0.0852 | 18.9 |
| 27 | 6.01 | 33.3 | 0.846 | 0.0896 | 18.5 |
| 28 | 6.15 | 33.2 | 0.764 | 0.0932 | 14.6 |
| 29 | 6.30 | 33.1 | 0.639 | 0.0966 | 9.9 |
| 30 | 6.45 | 33.0 | 0.795 | 0.0914 | 17.8 |
| 31 | 6.78 | 32.7 | 0.984 | 0.1003 | 23.4 |
| 32 | 6.90 | 32.5 | 0.842 | 0.1062 | 14.9 |
| 33 | 7.14 | 32.3 | 0.910 | 0.1190 | 14.5 |
| 34 | 7.29 | 32.2 | 0.621 | 0.1209 | 7.1 |
| 35 | 7.45 | 32.0 | 0.513 | 0.1208 | 4.5 |
| 36 | 7.57 | 31.9 | 0.407 | 0.1177 | 2.9 |
| 37 | 7.70 | 31.8 | 0.446 | 0.1250 | 3.3 |
| 38 | 7.83 | 31.6 | 0.526 | 0.1494 | 3.7 |
| 39 | 8.27 | 31.2 | 0.402 | 0.1369 | 2.4 |
| 40 | 8.41 | 31.0 | 0.435 | 0.1455 | 2.6 |
| 41 | 8.82 | 30.6 | 0.499 | 0.1744 | 2.8 |
| 42 | 8.95 | 30.4 | 0.438 | 0.1840 | 2.3 |
| 43 | 9.14 | 30.2 | 0.542 | 0.1861 | 3.1 |
| 44 | 9.28 | 30.0 | 0.597 | 0.1808 | 3.6 |
| 45 | 9.49 | 29.8 | 0.545 | 0.1836 | 3.1 |
| 46 | 9.61 | 29.7 | 0.556 | 0.1900 | 2.9 |
| 47 | 9.78 | 29.5 | 0.457 | 0.1667 | 2.5 |
| 48 | 9.88 | 29.3 | 0.469 | 0.1565 | 2.7 |
| 49 | 10.19 | 29.0 | 0.715 | 0.2000 | 5.1 |
| 50 | 10.35 | 28.8 | 0.511 | 0.2112 | 2.6 |
| 51 | 10.51 | 28.6 | 0.469 | 0.2047 | 2.1 |
| 52 | 10.63 | 28.4 | 0.544 | 0.1990 | 2.8 |
| 53 | 10.85 | 28.2 | 0.795 | 0.1955 | 5.4 |
| 54 | 11.00 | 28.0 | 0.620 | 0.2119 | 3.4 |
| 55 | 11.24 | 27.7 | 0.570 | 0.1982 | 2.9 |
| 56 | 11.40 | 27.5 | 0.648 | 0.2097 | 4.4 |
| 57 | 11.64 | 27.2 | 0.809 | 0.2228 | 5.5 |
| 58 | 11.85 | 26.9 | 0.657 | 0.2240 | 3.2 |
| 59 | 12.08 | 26.6 | 0.741 | 0.2256 | 4.4 |
| 60 | 12.31 | 26.3 | 0.635 | 0.2186 | 3.1 |
| 61 | 12.50 | 26.1 | 0.684 | 0.2148 | 5.0 |
| 62 | 12.71 | 25.8 | 0.695 | 0.2107 | 3.9 |
| 63 | 12.99 | 25.4 | 0.560 | 0.2072 | 2.5 |
| 64 | 13.15 | 25.2 | 0.587 | 0.2046 | 2.4 |
| 65 | 13.72 | 24.4 | 0.762 | 0.2167 | 4.4 |
| 66 | 13.90 | 24.2 | 0.627 | 0.2107 | 2.9 |
| 67 | 14.24 | 23.8 | 0.720 | 0.1966 | 4.1 |
| 68 | 14.42 | 23.5 | 0.738 | 0.2066 | 4.4 |
| 69 | 14.58 | 23.3 | 0.748 | 0.1954 | 5.5 |
| 70 | 14.77 | 23.1 | 0.632 | 0.2093 | 2.8 |
| 71 | 15.02 | 22.7 | 0.686 | 0.2377 | 2.7 |
| 72 | 15.15 | 22.5 | 0.657 | 0.2391 | 2.6 |
| 73 | 15.33 | 22.3 | 0.704 | 0.2487 | 3.0 |
| 74 | 15.47 | 22.1 | 0.820 | 0.2381 | 4.1 |
| 75 | 15.68 | 21.8 | 0.978 | 0.2185 | 6.0 |
| 76 | 15.88 | 21.6 | 0.852 | 0.2224 | 4.5 |
| 77 | 16.09 | 21.3 | 0.933 | 0.2206 | 5.4 |
| 78 | 16.30 | 21.0 | 0.790 | 0.2136 | 3.9 |
| 79 | 16.55 | 20.7 | 0.898 | 0.2527 | 6.6 |
| 80 | 16.74 | 20.4 | 0.903 | 0.2559 | 4.7 |
| 81 | 17.12 | 19.9 | 1.369 | 0.2512 | 11.5 |
| 82 | 17.43 | 19.5 | 0.850 | 0.2455 | 3.7 |
| 83 | 17.83 | 19.0 | 0.863 | 0.2707 | 3.1 |
| 84 | 18.06 | 18.7 | 0.778 | 0.2979 | 2.4 |
| 85 | 18.38 | 18.3 | 0.572 | 0.3148 | 1.4 |
| 86 | 18.46 | 18.2 | 0.535 | 0.3291 | 1.1 |
| 87 | 18.68 | 18.0 | 0.603 | 0.3420 | 1.4 |
| 88 | 18.77 | 17.8 | 0.578 | 0.3361 | 1.2 |
| 89 | 19.18 | 17.3 | 0.498 | 0.2823 | 1.1 |
| 90 | 19.26 | 17.2 | 0.465 | 0.2850 | 0.8 |
| 91 | 19.96 | 16.4 | 0.973 | 0.3462 | 3.2 |
| 92 | 20.14 | 16.2 | 0.944 | 0.3278 | 3.7 |
| 93 | 20.59 | 15.6 | 0.487 | 0.3865 | 0.6 |
| 94 | 20.67 | 15.5 | 0.385 | 0.3914 | 0.4 |
| 95 | 20.84 | 15.3 | 0.367 | 0.4263 | 0.3 |
| 96 | 20.94 | 15.2 | 0.318 | 0.4249 | 0.2 |

The heat capacity comes to 2.67 MJ/(m³ K), and the last column to 4.76 W/(m K). The mean mode moves at 0.77 km/s and has a width of 0.15 THz, against a mean spacing between branches of 21.05/96 = 0.22 THz. Weighted by the particle conductivity, the median speed is 2.71 km/s, the median lifetime 14 ps and the median mean free path 38 nm.

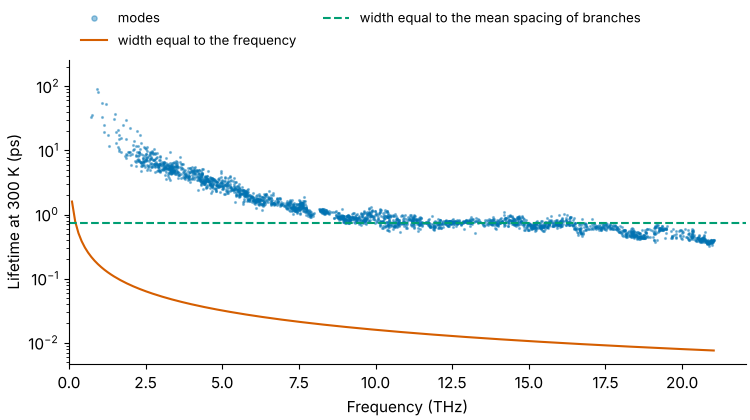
The lifetimes at 300 K of 2,500 modes of F2, picked at random from the mesh's distinct wave vectors. Modes below the dashed line overlap their neighbours, as do some above it where branches crowd. Below the solid line a mode would hardly oscillate, and none of those drawn lies there.

#### The conductivity

Conductivities are in W/(m K). x, y and z are the Cartesian axes in which the conventional cell's unit vectors are a = (1.000, 0.000, 0.000), b = (0.000, 1.000, 0.000), c = (−0.376, 0.000, 0.926).

| T (K) | xx | yy | zz | yz | xz | xy | Mean as particles | Mean between branches | Mean in total | Width ÷ frequency, capped at 100%, mean by heat capacity |
| --- | --- | --- | --- | --- | --- | --- | --- | --- | --- | --- |
| 50 | 80.938 | 92.512 | 63.075 | 0.000 | 1.913 | 0.000 | 78.823 | 0.019 | 78.842 | 0.1% |
| 100 | 22.397 | 24.426 | 16.822 | 0.000 | 0.832 | 0.000 | 21.107 | 0.108 | 21.215 | 0.3% |
| 150 | 12.380 | 13.202 | 9.202 | 0.000 | 0.460 | 0.000 | 11.386 | 0.209 | 11.595 | 0.6% |
| 200 | 8.627 | 9.082 | 6.424 | 0.000 | 0.311 | 0.000 | 7.746 | 0.299 | 8.044 | 0.9% |
| 300 | 5.572 | 5.780 | 4.206 | 0.000 | 0.188 | 0.000 | 4.760 | 0.426 | 5.186 | 1.4% |
| 400 | 4.255 | 4.379 | 3.263 | 0.000 | 0.137 | 0.000 | 3.461 | 0.505 | 3.966 | 2.0% |
| 500 | 3.515 | 3.602 | 2.737 | 0.000 | 0.111 | 0.000 | 2.729 | 0.556 | 3.285 | 2.5% |
| 600 | 3.038 | 3.105 | 2.399 | 0.000 | 0.095 | 0.000 | 2.256 | 0.592 | 2.848 | 3.0% |
| 750 | 2.572 | 2.622 | 2.070 | 0.000 | 0.081 | 0.000 | 1.793 | 0.628 | 2.422 | 3.8% |
| 900 | 2.267 | 2.307 | 1.854 | 0.000 | 0.072 | 0.000 | 1.489 | 0.654 | 2.143 | 4.6% |

At 300 K the principal values are 4.18, 5.60 and 5.78, and the terms between branches give 8% of the mean. From 300 to 600 K the mean goes as T to the power −0.86, where particles with a classical heat capacity would give −1. The value at 50 K hangs on few modes, and is the least sure.

With the heat capacity C, the mean conductivity gives the diffusivity κ/C, which sets how fast a change of temperature spreads, and the effusivity √(κC), which sets how much heat a surface takes up.

| T (K) | κ (W/(m K)) | C (MJ/(m³ K)) | Diffusivity (mm²/s) | Effusivity (W √s/(m² K)) |
| --- | --- | --- | --- | --- |
| 100 | 21.2 | 1.06 | 20.0 | 4740 |
| 300 | 5.19 | 2.67 | 1.95 | 3720 |
| 600 | 2.85 | 3.21 | 0.887 | 3020 |

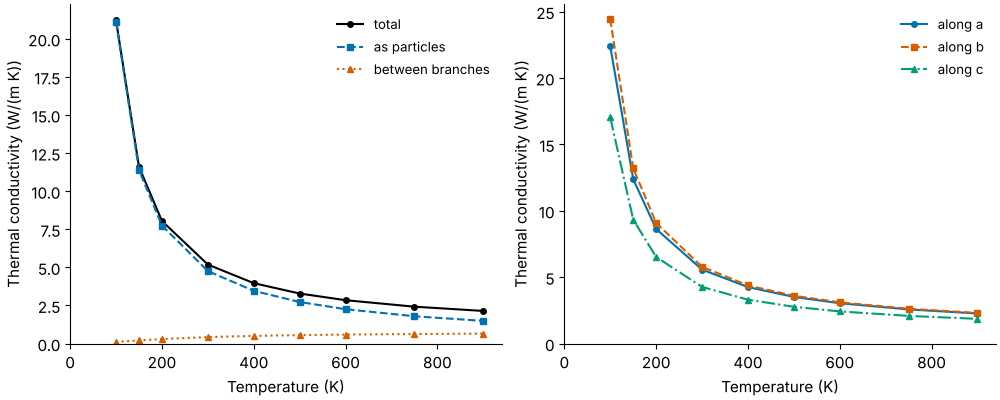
The lattice's thermal conductivity of F2, from the first run (on a mesh, with Lorentzian lines), as the mean over directions with its two parts (left), and in total along the conventional cell's axes (right).

#### Which phonons carry it

| Frequency (THz) | Particle conductivity at 300 K (mW/(m K)) |
| --- | --- |
| 0.00 to 1.05 | 669.3 |
| 1.05 to 2.10 | 2061.7 |
| 2.10 to 3.16 | 1115.2 |
| 3.16 to 4.21 | 229.2 |
| 4.21 to 5.26 | 221.1 |
| 5.26 to 6.31 | 175.9 |
| 6.31 to 7.37 | 82.5 |
| 7.37 to 8.42 | 17.5 |
| 8.42 to 9.47 | 15.1 |
| 9.47 to 10.52 | 19.0 |
| 10.52 to 11.58 | 20.2 |
| 11.58 to 12.63 | 20.9 |
| 12.63 to 13.68 | 10.4 |
| 13.68 to 14.73 | 20.3 |
| 14.73 to 15.79 | 20.2 |
| 15.79 to 16.84 | 23.6 |
| 16.84 to 17.89 | 19.2 |
| 17.89 to 18.94 | 8.0 |
| 18.94 to 20.00 | 6.0 |
| 20.00 to 21.05 | 4.3 |

| Mean free path up to (nm) | Share of the particle conductivity |
| --- | --- |
| 0.48 | 0.8% |
| 0.96 | 3.4% |
| 1.9 | 6.2% |
| 3.9 | 13.4% |
| 7.7 | 21.5% |
| 15 | 29.6% |
| 31 | 43.4% |
| 62 | 60.6% |
| 124 | 74.3% |
| 247 | 93.8% |

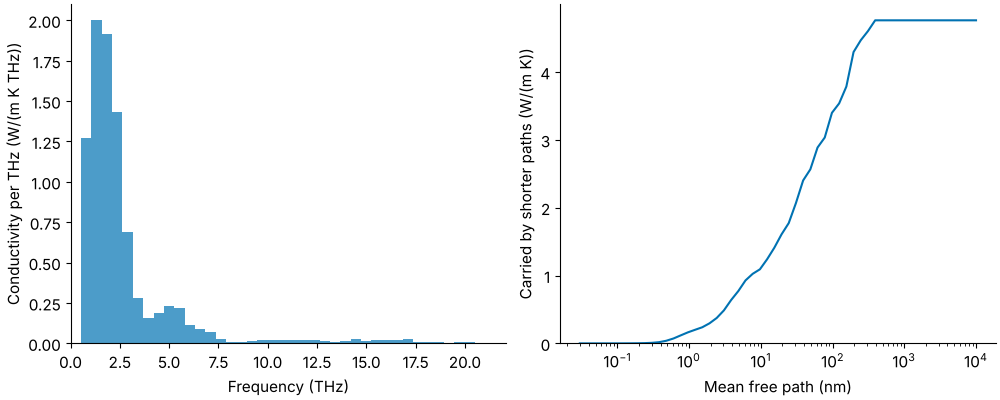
Which phonons of F2 carry the particle part of the conductivity at 300 K, by frequency (left) and accumulated over mean free path (right). Half of it comes from under 1.8 THz, and half from paths shorter than 38 nm.

Walls a distance L apart add a rate of about v/L to each mode. This is the mean conductivity with them, taking the terms between branches as unchanged, beside that of an isotopically pure crystal.

| T (K) | Large crystal | L = 10 nm | L = 30 nm | L = 100 nm | L = 1,000 nm | No isotopes |
| --- | --- | --- | --- | --- | --- | --- |
| 100 | 21.2 | 2.02 | 4.06 | 7.54 | 15.9 | 21.7 |
| 300 | 5.19 | 1.87 | 2.67 | 3.62 | 4.87 | 5.21 |
| 600 | 2.85 | 1.57 | 1.97 | 2.38 | 2.77 | 2.85 |

#### Convergence

At 300 K, as means over directions in W/(m K):

| Run | Wave vectors | Range of the constants (Å) | As particles | Between branches | Total |
| --- | --- | --- | --- | --- | --- |
| Main | 168 | 5.31 | 4.760 | 0.426 | 5.186 |
| Coarser mesh | 60 | 5.31 | 3.850 | 0.664 | 4.514 |
| Coarser mesh and shorter range | 60 | 4.36 | 3.724 | 0.659 | 4.383 |

The runs' differences give an error bar on the mean at 300 K. Where the finer mesh gives more, what a mesh misses is taken to go as its spacing.

| Source | Arithmetic | Change (W/(m K)) |
| --- | --- | --- |
| Mesh, carried on to an endless one | (5.186 − 4.514)/(∛(168/60) − 1) | 1.641 |
| Range of the constants | 4.383 − 4.514 | −0.131 |

The root of the sum of their squares is 1.646 W/(m K).

A finite mesh misses the longest sound waves, and relaxation times treat collisions that keep the crystal momentum as if they resisted the flow. Both tend to make the value too low, and leaving out four-phonon scattering and defects makes it too high.

### The polymorph's values

At 300 K the mean is 5.2 ± 1.6 W/(m K). That bar is the mean's alone, and covers the mesh and the range of the third-order constants, but those constants weren't tested against DFT for F2. It doesn't cover the harmonic supercell's size, four-phonon scattering, the shift of frequencies with temperature or defects, which may matter more.

At 300 K F2 conducts 5.57, 5.78 and 4.27 W/(m K) along its conventional axes a, b and c. Half of its particle part comes from mean free paths under 38 nm, and grains of 30 nm would bring the mean down to 2.67 W/(m K).

A screw axis or glide plane pairs bands on the zone's faces. Where the mesh has points there, their heat can be counted as coherence, so that share may be too high and the particle part too low. The total is hardly affected, but the figures for grains and free paths rest on the particle part. In F2 a coarser mesh changes the value at 300 K by −13%, so it isn't converged to better than that. The potential has no spins, so magnetic order, its heat capacity and its coupling to the lattice are left out. No separate long-range electric term is added to the phonons, so the splitting of longitudinal from transverse optical modes is missing at Γ and rough near it. The values are for a perfect crystal, and assume that the phase survives at each temperature.



## Inelastic neutron scattering of polymorph F2

The phonons here are calculated in the learned interatomic potential that was used for the structure search.

A neutron that creates a phonon loses that phonon's energy, so the scattering at each momentum transfer Q maps the spectrum. For one mode of angular frequency ω and eigenvector e, the strength is |Σ b·exp(−Q·U·Q/2)·(Q·e)/√m|²·(n + 1)·ħ/(2ω). Σ runs over the primitive cell's N atoms, b is the natural element's coherent scattering length in pymatgen's table, U the atom's mean square displacement, m its mass and n the mode's occupation. The dynamical matrix is taken at Q with the atoms' positions in its phases, so e already holds the phase factor through which the atoms interfere. S(Q, E) is the sum of the strengths in an energy bin, averaged over the directions of Q, and divided by N and by the bin's width. Modes under 0.1 THz are left out.

Polymorph F2's values are those of ordering F2-1 (P2_1/c, 32 atoms) alone. It stands for 100% of the weight at 300 K, which is its own and that of any other orderings that weren't calculated and are assigned to it. It is periodic, so disorder among the sites isn't included.

### Polymorph F2

The phonons are the learned potential's, from a supercell of 3424 atoms. In each of 40 shells of Q, 0.25 1/Å thick, 100 vectors were drawn at random. The table gives S(Q, E) in thousandths of fm² per meV and atom, averaged over ranges of Q in 1/Å. Empty rows are skipped. Below the optical modes the scattering comes from few of the vectors, and is the least sure. Warming fills the low modes, but its thermal factor also weakens every one-phonon line, so the warm spectrum can lie under the cold one at high energies.

| Energy (meV) | 20 K, Q 0 to 2 | 20 K, Q 2 to 4 | 20 K, Q 4 to 6 | 20 K, Q 6 to 8 | 20 K, Q 8 to 10 | 300 K, Q 2 to 10 |
| --- | --- | --- | --- | --- | --- | --- |
| 0.0 to 2.3 | 0.1 | 2.0 | 1.0 | 9.8 | 0.4 | 29.8 |
| 2.3 to 4.5 | 0.2 | 3.0 | 11.2 | 15.8 | 17.6 | 71.1 |
| 4.5 to 6.8 | 0.2 | 4.0 | 11.1 | 24.4 | 25.9 | 68.3 |
| 6.8 to 9.1 | 0.4 | 6.1 | 17.0 | 30.9 | 48.0 | 80.8 |
| 9.1 to 11.3 | 0.6 | 12.7 | 28.4 | 52.4 | 78.8 | 112.3 |
| 11.3 to 13.6 | 0.8 | 12.1 | 27.8 | 53.5 | 87.9 | 99.5 |
| 13.6 to 15.8 | 0.8 | 10.8 | 25.1 | 49.3 | 75.7 | 78.9 |
| 15.8 to 18.1 | 0.9 | 7.4 | 19.4 | 39.7 | 55.9 | 52.8 |
| 18.1 to 20.4 | 0.9 | 7.7 | 20.5 | 38.3 | 55.7 | 48.8 |
| 20.4 to 22.6 | 0.8 | 5.9 | 16.3 | 31.5 | 47.5 | 37.6 |
| 22.6 to 24.9 | 0.8 | 7.5 | 19.6 | 35.7 | 53.1 | 40.4 |
| 24.9 to 27.2 | 0.7 | 7.6 | 18.8 | 33.3 | 51.3 | 36.6 |
| 27.2 to 29.4 | 0.5 | 4.4 | 10.6 | 20.8 | 29.2 | 20.6 |
| 29.4 to 31.7 | 0.9 | 12.6 | 32.8 | 59.7 | 86.9 | 57.8 |
| 31.7 to 34.0 | 0.6 | 6.8 | 18.2 | 32.3 | 47.7 | 30.7 |
| 34.0 to 36.2 | 0.6 | 8.1 | 23.4 | 41.7 | 57.3 | 37.0 |
| 36.2 to 38.5 | 0.8 | 12.3 | 32.6 | 62.0 | 91.4 | 54.4 |
| 38.5 to 40.7 | 1.1 | 14.5 | 36.9 | 69.9 | 108.5 | 61.6 |
| 40.7 to 43.0 | 0.7 | 10.9 | 27.6 | 52.0 | 71.6 | 42.8 |
| 43.0 to 45.3 | 1.1 | 11.9 | 33.6 | 58.4 | 89.3 | 50.0 |
| 45.3 to 47.5 | 1.3 | 10.4 | 27.0 | 51.0 | 78.7 | 42.5 |
| 47.5 to 49.8 | 1.1 | 8.5 | 22.1 | 39.4 | 56.5 | 31.8 |
| 49.8 to 52.1 | 1.3 | 9.8 | 23.9 | 44.0 | 64.3 | 35.2 |
| 52.1 to 54.3 | 1.3 | 7.1 | 19.7 | 37.3 | 54.0 | 28.9 |
| 54.3 to 56.6 | 0.6 | 3.9 | 9.6 | 17.7 | 24.4 | 13.5 |
| 56.6 to 58.8 | 0.9 | 6.7 | 16.2 | 27.1 | 46.9 | 23.3 |
| 58.8 to 61.1 | 1.3 | 8.5 | 22.8 | 40.3 | 58.5 | 31.1 |
| 61.1 to 63.4 | 1.1 | 8.5 | 22.1 | 42.1 | 60.6 | 31.7 |
| 63.4 to 65.6 | 1.1 | 7.9 | 21.0 | 36.8 | 56.5 | 28.9 |
| 65.6 to 67.9 | 1.1 | 6.9 | 17.6 | 30.3 | 48.7 | 24.2 |
| 67.9 to 70.2 | 1.2 | 5.9 | 15.8 | 27.2 | 44.1 | 21.6 |
| 70.2 to 72.4 | 0.8 | 4.2 | 9.9 | 18.1 | 26.8 | 13.6 |
| 72.4 to 74.7 | 0.8 | 3.4 | 9.2 | 17.2 | 26.8 | 13.0 |
| 74.7 to 77.0 | 1.6 | 6.8 | 17.4 | 33.2 | 49.9 | 24.7 |
| 77.0 to 79.2 | 1.3 | 4.8 | 13.1 | 24.4 | 41.3 | 19.0 |
| 79.2 to 81.5 | 0.7 | 3.3 | 9.4 | 16.7 | 24.3 | 12.2 |
| 81.5 to 83.7 | 0.5 | 2.1 | 4.9 | 9.3 | 16.5 | 7.4 |
| 83.7 to 86.0 | 1.6 | 6.2 | 16.4 | 28.4 | 43.5 | 21.3 |
| 86.0 to 88.3 | 0.9 | 3.6 | 9.1 | 15.7 | 25.1 | 12.0 |

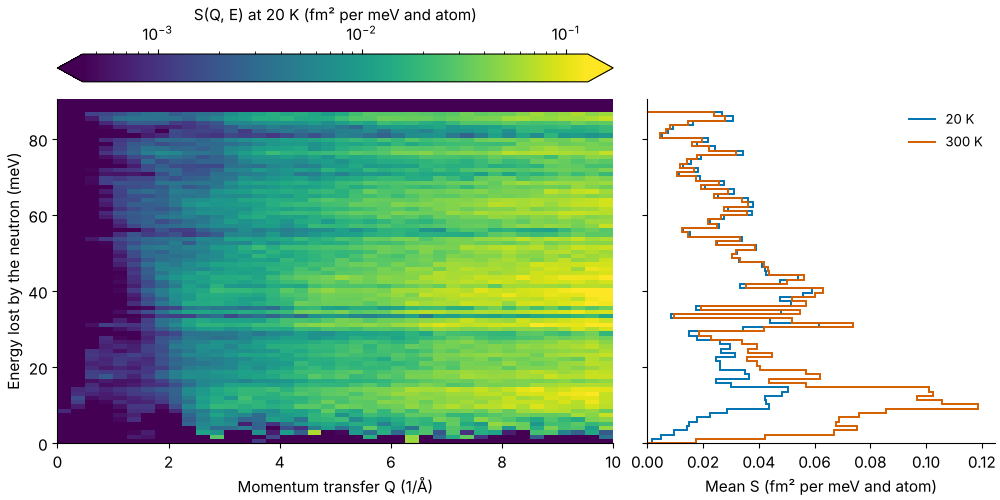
The coherent one-phonon scattering by a powder of F2 at 20 K (left, on a logarithmic scale), and its mean over Q from 2 to 10 1/Å at two temperatures (right). The speckle comes from sampling 100 vectors in each shell of Q.

These are the peaks of the mean spectrum at 20 K. A peak is a bin, 1.13 meV wide, that stands over three combined standard errors above the dip between it and any higher one. The search starts after the first bin that lies wholly above 0.1 THz, and at most the ten highest are listed.

| Energy (meV) | THz | S (fm² per meV and atom) | Standard error of S over ten batches of directions |
| --- | --- | --- | --- |
| 14.1 | 3.42 | 0.0505 | ±0.0008 |
| 17.5 | 4.24 | 0.0366 | ±0.0007 |
| 31.1 | 7.53 | 0.0616 | ±0.0010 |
| 34.5 | 8.35 | 0.0480 | ±0.0015 |
| 40.2 | 9.71 | 0.0591 | ±0.0021 |
| 43.6 | 10.54 | 0.0541 | ±0.0012 |
| 51.5 | 12.45 | 0.0389 | ±0.0011 |
| 60.5 | 14.64 | 0.0374 | ±0.0011 |
| 62.8 | 15.19 | 0.0378 | ±0.0010 |
| 76.4 | 18.47 | 0.0345 | ±0.0007 |

### Limits

The bars cover the sampling alone. Incoherent scattering, absorption, scattering by several phonons and the modes' widths are left out, as is which Q and E an instrument can reach. No separate long-range electric term is added to the phonons, so the splitting of longitudinal from transverse optical modes is missing at Γ and rough near it. Neutrons are strongly absorbed by natural Gd, and that absorption is left out. The potential has no spins, and magnetic scattering is left out. The scattering length of Gd is complex and depends on energy, and one real number is used for it.

## Powder patterns and thermal motion of polymorph F2

DFT here is VASP in r²SCAN+rVV10.

The phonons here are calculated in the learned interatomic potential that was used for the structure search.

A powder pattern is how a laboratory would recognise the phase. The lines' places follow from the cell by Bragg's law, λ = 2d sin θ, and their strengths from the structure factor F = Σ f·exp(−2π² g·U·g)·exp(2πi g·r), summed over the atoms. Here g is the reciprocal vector of length 1/d, r an atom's place, U its tensor of mean square displacements, and f its scattering strength. For X-rays f starts at the atomic number and falls with sin θ/λ, and for neutrons it's a fixed length, which doesn't grow with the atomic number. Both come from standard tables for neutral, natural atoms. The wavelength is set to λ = 1.5406 Å (copper Kα₁) throughout.

Polymorph F2's values are those of ordering F2-1 (P2_1/c, 32 atoms) alone. It stands for 100% of the weight at 300 K, which is its own and that of any other orderings that weren't calculated and are assigned to it. It is periodic, so disorder among the sites isn't included.

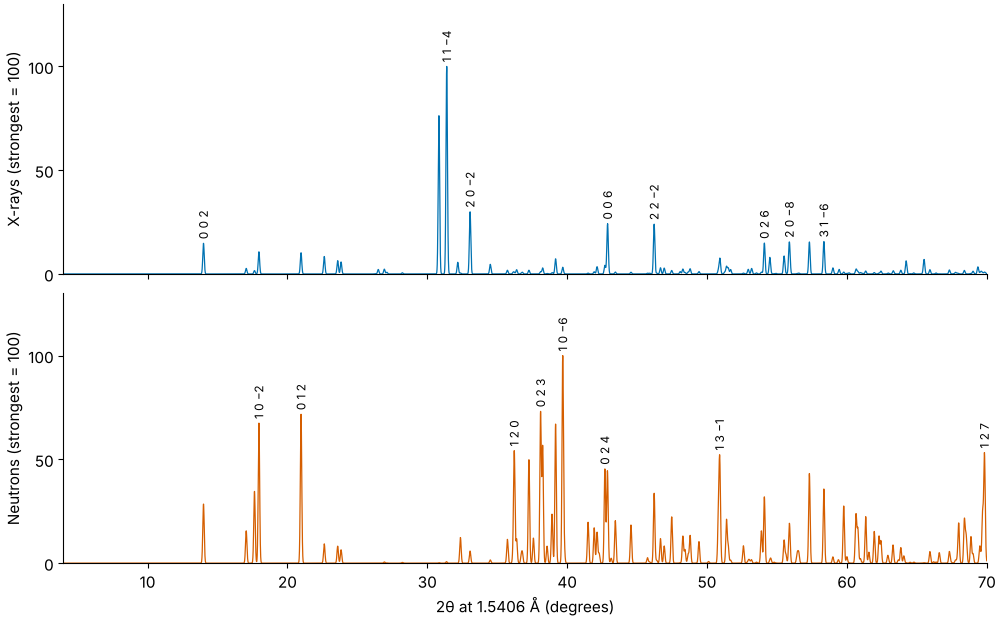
The calculated powder pattern of F2, for X-rays (top) and neutrons (bottom). Lines are given a full width of 0.12°, and some strong peaks are labelled, in the conventional cell of F2, by the reflection that adds the most at their top.

### Polymorph F2

DFT's static cell, in P2_1/c, has a = 5.402, b = 5.679 and c = 13.578 Å, with α = 90.0°, β = 112.1° and γ = 90.0°. The thermal strain comes from the learned potential's phonons in twelve strained cells. To first order it is the elastic compliance times Σ E·γ/V, where E is a mode's energy with its zero-point part, γ its Grüneisen tensor and V the volume. At 300 K that gives 0.27%, 0.34% and 0.40% along a, b and c. The cell then has a = 5.417, b = 5.698 and c = 13.633 Å, with α = 90.0°, β = 112.0° and γ = 90.0°, which is 1.1% larger in volume. The fractional coordinates are left as DFT's.

#### Thermal motion

An atom of mass m has U = Σ E·e·e*/(m·ω²), averaged over the mesh's wave vectors and summed over the branches, where E is a mode's energy with its zero-point part and e the atom's part of its eigenvector. These come from the learned potential's harmonic phonons, on a mesh of 10×10×4. A finite mesh misses a little of the longest waves' motion. At 300 K the distinct sites have the following, in Å², with B = 8π²U for the mean.

| Element and Wyckoff letter | x | y | z | Least U | Middle | Greatest | Mean U | B |
| --- | --- | --- | --- | --- | --- | --- | --- | --- |
| O e | 0.6284 | 0.6324 | 0.2437 | 0.0044 | 0.0048 | 0.0080 | 0.0058 | 0.45 |
| O e | 0.7490 | 0.3347 | 0.4307 | 0.0042 | 0.0058 | 0.0081 | 0.0060 | 0.48 |
| O e | 0.4146 | 0.1495 | 0.5571 | 0.0041 | 0.0046 | 0.0070 | 0.0052 | 0.41 |
| O e | 0.0772 | 0.9767 | 0.3610 | 0.0041 | 0.0049 | 0.0065 | 0.0052 | 0.41 |
| O e | 0.8332 | 0.5460 | 0.6358 | 0.0040 | 0.0060 | 0.0067 | 0.0055 | 0.44 |
| Mn e | 0.9246 | 0.8032 | 0.9208 | 0.0051 | 0.0057 | 0.0071 | 0.0059 | 0.47 |
| Sb e | 0.4066 | 0.1844 | 0.4077 | 0.0029 | 0.0031 | 0.0033 | 0.0031 | 0.25 |
| Gd e | 0.2264 | 0.7627 | 0.7481 | 0.0036 | 0.0038 | 0.0046 | 0.0040 | 0.32 |

| T (K) | Mean U of O | Mean U of Mn | Mean U of Sb | Mean U of Gd |
| --- | --- | --- | --- | --- |
| 0 | 0.0028 | 0.0019 | 0.0008 | 0.0009 |
| 100 | 0.0032 | 0.0026 | 0.0013 | 0.0015 |
| 200 | 0.0043 | 0.0042 | 0.0022 | 0.0027 |
| 300 | 0.0055 | 0.0059 | 0.0031 | 0.0040 |
| 400 | 0.0070 | 0.0078 | 0.0041 | 0.0053 |
| 600 | 0.0099 | 0.0115 | 0.0061 | 0.0079 |
| 900 | 0.0146 | 0.0172 | 0.0090 | 0.0118 |

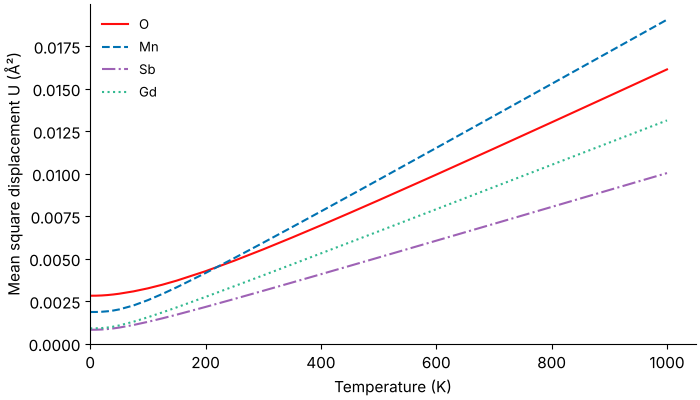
The harmonic mean square displacement along one direction in F2, averaged over directions and over each element's atoms. What remains at 0 K is zero-point motion.

#### The strongest X-ray line, worked through

For 1 1 2, d = 2.8978 Å, so 2θ = 30.83° and sin θ/λ = 0.1725 per Å. Each element's sum is over its atoms in the calculated cell of 32, and holds their phases and thermal factors.

| Element | f (electrons) | Sum, real part | Imaginary part |
| --- | --- | --- | --- |
| O | 6.09 | −4.849 | 0.000 |
| Mn | 19.95 | 3.703 | 0.000 |
| Sb | 42.63 | 3.583 | 0.000 |
| Gd | 54.44 | 3.891 | 0.000 |

Adding f times each sum gives |F| = 408.9 electrons. The line's strength is |F|² times the number of equivalent reflections, 4, times the Lorentz and polarisation factor (1 + cos²2θ)/(sin²θ·cos θ) = 25.5. Neutrons have the same form without the factor 1 + cos²2θ.

#### Lines

From 2θ = 3.1° to 70°, 130 distinct reflections reach 1% of the strongest for X-rays or for neutrons. Reflections that overlap are listed apart.

| h k l | d (Å) | 2θ (°) | Equivalents | X-ray F (electrons) | X-ray strength (strongest = 100) | Neutron F (fm) | Neutron strength (strongest = 100) |
| --- | --- | --- | --- | --- | --- | --- | --- |
| 0 0 2 | 6.3201 | 14.00 | 2 | 112.0 | 19.4 | 23.0 | 28.8 |
| 0 1 1 | 5.1948 | 17.05 | 4 | 41.2 | 3.5 | 14.6 | 15.7 |
| 1 0 0 | 5.0222 | 17.65 | 2 | 46.9 | 2.1 | 31.9 | 34.9 |
| 1 0 −2 | 4.9340 | 17.96 | 2 | 122.9 | 14.0 | 45.3 | 68.2 |
| 0 1 2 | 4.2321 | 20.97 | 4 | 99.7 | 13.4 | 38.4 | 72.5 |
| 1 1 −1 | 3.9253 | 22.63 | 4 | 97.9 | 11.0 | 14.9 | 9.4 |
| 1 1 0 | 3.7677 | 23.59 | 4 | 89.4 | 8.4 | 14.6 | 8.3 |
| 1 1 −2 | 3.7300 | 23.84 | 4 | 85.6 | 7.6 | 13.0 | 6.5 |
| 1 1 1 | 3.3613 | 26.50 | 4 | 58.4 | 2.8 | 1.0 | 0.0 |
| 1 1 −3 | 3.3083 | 26.93 | 4 | 61.5 | 3.0 | 4.4 | 0.6 |
| 1 0 −4 | 3.2866 | 27.11 | 2 | 52.1 | 1.1 | 2.8 | 0.1 |
| 1 1 2 | 2.8978 | 30.83 | 4 | 408.9 | 100.0 | 3.3 | 0.3 |
| 0 2 0 | 2.8491 | 31.37 | 2 | 366.1 | 38.6 | 7.9 | 0.7 |
| 1 1 −4 | 2.8470 | 31.40 | 4 | 407.5 | 95.5 | 1.2 | 0.0 |
| 0 2 1 | 2.7794 | 32.18 | 4 | 116.2 | 7.4 | 0.7 | 0.0 |
| 0 1 4 | 2.7636 | 32.37 | 4 | 33.4 | 0.6 | 24.1 | 12.5 |
| 2 0 −2 | 2.7075 | 33.06 | 2 | 390.7 | 39.3 | 23.9 | 5.9 |
| 0 2 2 | 2.5974 | 34.50 | 4 | 113.8 | 6.1 | 9.0 | 1.6 |
| 2 0 0 | 2.5111 | 35.73 | 2 | 103.5 | 2.3 | 36.0 | 11.6 |
| 1 1 3 | 2.4831 | 36.14 | 4 | 47.6 | 1.0 | 17.3 | 5.2 |
| 1 2 0 | 2.4781 | 36.22 | 4 | 44.2 | 0.8 | 55.2 | 53.0 |
| 1 2 −2 | 2.4673 | 36.38 | 4 | 30.0 | 0.4 | 12.9 | 2.9 |
| 2 0 −4 | 2.4670 | 36.39 | 2 | 104.9 | 2.3 | 31.9 | 8.8 |
| 2 1 −2 | 2.4455 | 36.72 | 4 | 29.6 | 0.4 | 14.2 | 3.4 |
| 1 1 −5 | 2.4405 | 36.80 | 4 | 49.1 | 1.0 | 16.5 | 4.6 |
| 2 1 −1 | 2.4109 | 37.27 | 4 | 76.8 | 2.3 | 55.2 | 50.4 |
| 2 1 −3 | 2.3911 | 37.59 | 4 | 6.9 | 0.0 | 27.4 | 12.2 |
| 0 2 3 | 2.3602 | 38.10 | 4 | 61.7 | 1.4 | 67.9 | 73.2 |
| 1 2 1 | 2.3512 | 38.25 | 4 | 100.6 | 3.8 | 59.9 | 56.5 |
| 1 2 −3 | 2.3328 | 38.56 | 4 | 29.1 | 0.3 | 23.1 | 8.3 |
| 1 0 4 | 2.3125 | 38.91 | 2 | 50.8 | 0.5 | 55.7 | 23.7 |
| 2 1 0 | 2.2979 | 39.17 | 4 | 164.4 | 9.6 | 67.0 | 67.8 |
| 1 0 −6 | 2.2695 | 39.68 | 2 | 156.3 | 4.2 | 116.5 | 100.0 |
| 2 1 −4 | 2.2639 | 39.78 | 4 | 20.9 | 0.1 | 24.0 | 8.5 |
| 1 2 2 | 2.1745 | 41.49 | 4 | 40.8 | 0.5 | 38.2 | 19.9 |
| 1 2 −4 | 2.1528 | 41.93 | 4 | 67.3 | 1.4 | 35.9 | 17.2 |
| 1 1 4 | 2.1428 | 42.14 | 4 | 123.3 | 4.6 | 33.7 | 15.0 |
| 2 1 1 | 2.1356 | 42.28 | 4 | 0.7 | 0.0 | 19.0 | 4.7 |
| 0 2 4 | 2.1160 | 42.70 | 4 | 135.9 | 5.4 | 59.5 | 45.8 |
| 1 1 −6 | 2.1084 | 42.86 | 4 | 131.8 | 5.0 | 39.7 | 20.2 |
| 0 0 6 | 2.1067 | 42.89 | 2 | 437.8 | 27.7 | 65.7 | 27.7 |
| 2 1 −5 | 2.0951 | 43.14 | 4 | 17.5 | 0.1 | 13.7 | 2.4 |
| 2 0 2 | 2.0814 | 43.44 | 2 | 92.6 | 1.2 | 57.4 | 20.7 |
| 2 0 −6 | 2.0316 | 44.56 | 2 | 89.8 | 1.1 | 55.6 | 18.6 |
| 1 2 3 | 1.9819 | 45.74 | 4 | 42.4 | 0.5 | 15.2 | 2.6 |
| 2 2 −2 | 1.9627 | 46.22 | 4 | 357.9 | 31.3 | 54.5 | 33.5 |
| 1 2 −5 | 1.9601 | 46.28 | 4 | 33.0 | 0.3 | 10.5 | 1.2 |
| 2 1 2 | 1.9550 | 46.41 | 4 | 44.4 | 0.5 | 10.8 | 1.3 |
| 2 2 −1 | 1.9447 | 46.67 | 4 | 127.5 | 3.9 | 32.8 | 12.0 |
| 2 2 −3 | 1.9342 | 46.94 | 4 | 125.0 | 3.7 | 27.6 | 8.4 |
| 2 1 −6 | 1.9137 | 47.47 | 4 | 97.4 | 2.2 | 45.8 | 22.6 |
| 0 2 5 | 1.8910 | 48.08 | 4 | 82.0 | 1.5 | 4.6 | 0.2 |
| 2 2 0 | 1.8838 | 48.27 | 4 | 118.0 | 3.1 | 35.4 | 13.1 |
| 0 3 1 | 1.8783 | 48.42 | 4 | 65.4 | 0.9 | 25.0 | 6.5 |
| 1 1 5 | 1.8701 | 48.65 | 4 | 76.1 | 1.3 | 20.4 | 4.3 |
| 2 2 −4 | 1.8650 | 48.79 | 4 | 122.8 | 3.3 | 36.2 | 13.5 |
| 1 1 −7 | 1.8427 | 49.42 | 4 | 84.9 | 1.5 | 32.3 | 10.5 |
| 1 2 4 | 1.7955 | 50.81 | 4 | 105.2 | 2.2 | 46.3 | 20.6 |
| 3 0 −2 | 1.7930 | 50.89 | 2 | 14.0 | 0.0 | 59.7 | 17.1 |
| 1 3 −1 | 1.7923 | 50.91 | 4 | 179.4 | 6.3 | 47.6 | 21.7 |
| 2 2 1 | 1.7913 | 50.94 | 4 | 140.7 | 3.9 | 37.9 | 13.7 |
| 3 0 −4 | 1.7808 | 51.26 | 2 | 104.8 | 1.1 | 5.4 | 0.1 |
| 1 3 0 | 1.7766 | 51.39 | 4 | 153.1 | 4.5 | 47.1 | 20.9 |
| 1 3 −2 | 1.7726 | 51.51 | 4 | 139.1 | 3.7 | 29.5 | 8.2 |
| 2 2 −5 | 1.7672 | 51.68 | 4 | 121.1 | 2.8 | 12.4 | 1.4 |
| 2 1 −7 | 1.7386 | 52.60 | 4 | 54.1 | 0.5 | 30.5 | 8.5 |
| 1 3 1 | 1.7280 | 52.95 | 4 | 127.2 | 2.9 | 10.9 | 1.1 |
| 1 0 6 | 1.7257 | 53.02 | 2 | 15.4 | 0.0 | 17.6 | 1.4 |
| 0 1 7 | 1.7214 | 53.17 | 4 | 17.8 | 0.1 | 12.0 | 1.3 |
| 1 3 −3 | 1.7207 | 53.19 | 4 | 123.3 | 2.7 | 6.9 | 0.4 |
| 1 0 −8 | 1.7006 | 53.87 | 2 | 47.6 | 0.2 | 40.6 | 7.2 |
| 3 1 −4 | 1.6997 | 53.90 | 4 | 75.4 | 1.0 | 32.4 | 9.2 |
| 0 2 6 | 1.6939 | 54.10 | 4 | 337.8 | 19.5 | 61.0 | 32.3 |
| 2 0 4 | 1.6828 | 54.49 | 2 | 348.7 | 10.2 | 15.5 | 1.0 |
| 2 2 2 | 1.6807 | 54.56 | 4 | 62.3 | 0.7 | 15.5 | 2.1 |
| 1 3 2 | 1.6542 | 55.51 | 4 | 255.6 | 10.5 | 35.2 | 10.3 |
| 3 1 −5 | 1.6506 | 55.64 | 4 | 28.2 | 0.1 | 22.0 | 4.0 |
| 1 3 −4 | 1.6445 | 55.86 | 4 | 254.3 | 10.3 | 31.8 | 8.3 |
| 2 0 −8 | 1.6433 | 55.91 | 2 | 380.8 | 11.5 | 55.2 | 12.6 |
| 1 1 −8 | 1.6296 | 56.42 | 4 | 34.4 | 0.2 | 17.4 | 2.4 |
| 0 3 4 | 1.6280 | 56.48 | 4 | 2.5 | 0.0 | 21.0 | 3.6 |
| 1 2 5 | 1.6258 | 56.56 | 4 | 58.7 | 0.5 | 23.3 | 4.4 |
| 1 2 −7 | 1.6077 | 57.26 | 4 | 23.5 | 0.1 | 13.3 | 1.4 |
| 3 1 0 | 1.6062 | 57.32 | 4 | 366.6 | 20.2 | 73.6 | 42.9 |
| 3 1 −6 | 1.5802 | 58.35 | 4 | 359.9 | 18.7 | 59.6 | 27.3 |
| 0 0 8 | 1.5800 | 58.36 | 2 | 133.6 | 1.3 | 47.4 | 8.6 |
| 1 3 3 | 1.5645 | 58.99 | 4 | 149.1 | 3.1 | 19.0 | 2.7 |
| 2 3 −2 | 1.5549 | 59.39 | 4 | 48.5 | 0.3 | 15.0 | 1.7 |
| 1 3 −5 | 1.5536 | 59.45 | 4 | 138.8 | 2.7 | 1.5 | 0.0 |
| 2 3 −1 | 1.5459 | 59.77 | 4 | 93.1 | 1.2 | 61.2 | 27.8 |
| 2 3 −3 | 1.5407 | 60.00 | 4 | 51.0 | 0.4 | 20.7 | 3.1 |
| 3 1 1 | 1.5262 | 60.62 | 4 | 77.6 | 0.8 | 40.0 | 11.6 |
| 0 2 7 | 1.5252 | 60.67 | 4 | 136.5 | 2.5 | 44.6 | 14.4 |
| 0 1 8 | 1.5226 | 60.78 | 4 | 106.9 | 1.5 | 47.1 | 16.1 |
| 0 3 5 | 1.5186 | 60.96 | 4 | 73.9 | 0.7 | 17.4 | 2.2 |
| 3 2 −4 | 1.5101 | 61.34 | 4 | 119.6 | 1.8 | 56.3 | 22.7 |
| 2 3 −4 | 1.5050 | 61.57 | 4 | 14.9 | 0.0 | 27.4 | 5.3 |
| 3 1 −7 | 1.4966 | 61.95 | 4 | 82.7 | 0.9 | 46.8 | 15.4 |
| 3 2 −1 | 1.4893 | 62.29 | 4 | 64.6 | 0.5 | 43.1 | 13.0 |
| 3 0 2 | 1.4863 | 62.43 | 2 | 169.9 | 1.8 | 55.4 | 10.7 |
| 1 2 6 | 1.4761 | 62.91 | 4 | 19.3 | 0.0 | 20.9 | 3.0 |
| 2 1 5 | 1.4682 | 63.29 | 4 | 31.1 | 0.1 | 31.0 | 6.6 |
| 1 3 4 | 1.4678 | 63.31 | 4 | 126.0 | 1.9 | 19.1 | 2.5 |
| 1 2 −8 | 1.4602 | 63.68 | 4 | 19.5 | 0.0 | 15.2 | 1.6 |
| 1 3 −6 | 1.4566 | 63.85 | 4 | 136.5 | 2.2 | 32.0 | 6.9 |
| 3 0 −8 | 1.4523 | 64.07 | 2 | 22.2 | 0.0 | 25.6 | 2.2 |
| 2 3 −5 | 1.4522 | 64.07 | 4 | 18.6 | 0.0 | 14.2 | 1.4 |
| 2 2 4 | 1.4489 | 64.23 | 4 | 266.4 | 8.3 | 5.8 | 0.2 |
| 0 4 0 | 1.4246 | 65.47 | 2 | 145.4 | 1.2 | 4.6 | 0.1 |
| 2 2 −8 | 1.4235 | 65.52 | 4 | 270.3 | 8.2 | 4.4 | 0.1 |
| 0 4 1 | 1.4156 | 65.93 | 4 | 156.2 | 2.7 | 29.6 | 5.7 |
| 2 3 2 | 1.4030 | 66.60 | 4 | 32.6 | 0.1 | 28.4 | 5.1 |
| 0 4 2 | 1.3897 | 67.32 | 4 | 154.2 | 2.5 | 30.2 | 5.7 |
| 0 2 8 | 1.3818 | 67.76 | 4 | 98.0 | 1.0 | 15.5 | 1.5 |
| 2 0 6 | 1.3794 | 67.89 | 2 | 103.0 | 0.5 | 25.8 | 2.1 |
| 1 4 −1 | 1.3777 | 67.99 | 4 | 40.7 | 0.2 | 55.9 | 19.3 |
| 1 3 5 | 1.3706 | 68.39 | 4 | 129.7 | 1.7 | 23.9 | 3.5 |
| 1 4 0 | 1.3705 | 68.40 | 4 | 71.0 | 0.5 | 53.0 | 17.2 |
| 1 4 −2 | 1.3687 | 68.50 | 4 | 21.2 | 0.0 | 40.4 | 10.0 |
| 1 0 8 | 1.3676 | 68.56 | 2 | 11.1 | 0.0 | 42.5 | 5.5 |
| 3 2 −7 | 1.3623 | 68.87 | 4 | 46.6 | 0.2 | 46.1 | 12.9 |
| 1 3 −7 | 1.3597 | 69.02 | 4 | 131.4 | 1.7 | 27.4 | 4.5 |
| 4 0 −4 | 1.3538 | 69.36 | 2 | 299.9 | 4.5 | 4.6 | 0.1 |
| 1 0 −10 | 1.3515 | 69.50 | 2 | 99.3 | 0.5 | 51.0 | 7.8 |
| 2 0 −10 | 1.3504 | 69.56 | 2 | 106.3 | 0.6 | 18.8 | 1.1 |
| 0 4 3 | 1.3495 | 69.61 | 4 | 112.7 | 1.2 | 15.9 | 1.5 |
| 3 1 3 | 1.3482 | 69.69 | 4 | 28.1 | 0.1 | 39.8 | 9.4 |
| 1 4 1 | 1.3478 | 69.71 | 4 | 75.9 | 0.6 | 50.4 | 15.1 |
| 1 2 7 | 1.3458 | 69.83 | 4 | 102.7 | 1.0 | 93.6 | 52.1 |
| 1 4 −3 | 1.3443 | 69.92 | 4 | 69.5 | 0.5 | 21.0 | 2.6 |

### Limits

Texture, absorption, anomalous scattering and diffuse scattering are left out. Each ordering is periodic, so lines that come only from its order would be weaker, broader or absent in a disordered sample. The neutron pattern is the nuclei's alone, with no magnetic lines. Neutrons are strongly absorbed by natural Gd, and that absorption is left out. No separate long-range electric term is added to the phonons, so the splitting of longitudinal from transverse optical modes is missing at Γ and rough near it. Fluorescence from Mn would raise the background at this wavelength (copper Kα₁).

DFT did not finish relaxing F2, so its peaks' angles, and their shifts in the learned potential's cell, are for a cell that isn't at DFT's minimum.

## Local structure and the atoms' vibrations of polymorph F2

The phonons here are calculated in the learned interatomic potential that was used for the structure search.

Total scattering and X-ray absorption fine structure see distances between atoms, blurred by vibration. Neighbours tend to move together, so the blur is less than their separate motions would give. For two atoms joined by the unit vector d, the mean square relative displacement is σ² = d·U₁·d + d·U₂·d − 2⟨(d·u₁)(d·u₂)⟩, where U is an atom's own mean square displacement and the last term is summed over all the phonons with their phases.

Polymorph F2's values are those of ordering F2-1 (P2_1/c, 32 atoms) alone. It stands for 100% of the weight at 300 K, which is its own and that of any other orderings that weren't calculated and are assigned to it. It is periodic, so disorder among the sites isn't included.

### Polymorph F2

The phonons are the learned potential's, from a supercell of 3424 atoms and a mesh of 10×10×4 wave vectors. Distances are those of its static structure, with no thermal expansion.

#### Near contacts

Each row is a set of contacts that symmetry makes equal, in the first shell of its two elements. Two elements are listed if their shortest distance is within 1.25 times the larger of their nearest-neighbour distances. A shell ends at the widest gap in their distances that begins within 1.35 times the shortest. σ² is in Å². The last column is the share of the two atoms' separate motion at 300 K that their moving together removes.

| Pair | Length (Å) | In the primitive cell | σ² at 20 K | σ² at 100 K | σ² at 200 K | σ² at 300 K | σ² at 450 K | σ² at 600 K | Correlation |
| --- | --- | --- | --- | --- | --- | --- | --- | --- | --- |
| Mn–O | 2.103 | 4 | 0.0033 | 0.0035 | 0.0042 | 0.0052 | 0.0071 | 0.0090 | 46% |
| Mn–O | 2.135 | 4 | 0.0036 | 0.0039 | 0.0048 | 0.0061 | 0.0083 | 0.0107 | 49% |
| Mn–O | 2.162 | 4 | 0.0035 | 0.0037 | 0.0046 | 0.0058 | 0.0079 | 0.0101 | 40% |
| Mn–O | 2.233 | 4 | 0.0039 | 0.0043 | 0.0056 | 0.0073 | 0.0102 | 0.0132 | 31% |
| Mn–O | 2.296 | 4 | 0.0044 | 0.0050 | 0.0068 | 0.0091 | 0.0128 | 0.0167 | 20% |
| Mn–O | 2.357 | 4 | 0.0048 | 0.0057 | 0.0081 | 0.0110 | 0.0156 | 0.0204 | 12% |
| Sb–O | 1.936 | 4 | 0.0019 | 0.0019 | 0.0020 | 0.0022 | 0.0026 | 0.0031 | 70% |
| Sb–O | 1.941 | 4 | 0.0019 | 0.0020 | 0.0020 | 0.0022 | 0.0027 | 0.0033 | 69% |
| Sb–O | 2.003 | 4 | 0.0023 | 0.0023 | 0.0024 | 0.0028 | 0.0035 | 0.0043 | 63% |
| Sb–O | 2.007 | 4 | 0.0023 | 0.0023 | 0.0025 | 0.0028 | 0.0035 | 0.0044 | 63% |
| Sb–O | 2.014 | 4 | 0.0023 | 0.0023 | 0.0025 | 0.0029 | 0.0036 | 0.0045 | 61% |
| Sb–O | 2.085 | 4 | 0.0026 | 0.0027 | 0.0030 | 0.0036 | 0.0047 | 0.0060 | 52% |
| Gd–O | 2.273 | 4 | 0.0027 | 0.0028 | 0.0033 | 0.0040 | 0.0053 | 0.0067 | 55% |
| Gd–O | 2.286 | 4 | 0.0027 | 0.0028 | 0.0033 | 0.0040 | 0.0053 | 0.0068 | 54% |
| Gd–O | 2.356 | 4 | 0.0030 | 0.0032 | 0.0040 | 0.0050 | 0.0068 | 0.0087 | 48% |
| Gd–O | 2.357 | 4 | 0.0031 | 0.0033 | 0.0040 | 0.0050 | 0.0069 | 0.0088 | 46% |
| Gd–O | 2.392 | 4 | 0.0034 | 0.0036 | 0.0045 | 0.0057 | 0.0079 | 0.0102 | 44% |
| Gd–O | 2.432 | 4 | 0.0036 | 0.0039 | 0.0049 | 0.0063 | 0.0088 | 0.0114 | 40% |
| Gd–O | 2.521 | 4 | 0.0039 | 0.0045 | 0.0060 | 0.0081 | 0.0114 | 0.0148 | 25% |
| Gd–O | 2.692 | 4 | 0.0038 | 0.0045 | 0.0064 | 0.0087 | 0.0123 | 0.0161 | 14% |

Where a shell is narrow, a measurement sees its thermal σ² and the static variance of its lengths added together. By kind, and split at any gap of over 0.2 Å, these are:

| Pair | Contacts in the primitive cell | Mean length (Å) | Static variance (Å²) | Thermal σ² at 20 K (Å²) | At 300 K | Range of lengths (Å) | Range of σ² at 300 K |
| --- | --- | --- | --- | --- | --- | --- | --- |
| Mn–O | 24 | 2.214 | 0.0081 | 0.0039 | 0.0074 | 2.103 to 2.357 | 0.0052 to 0.0110 |
| Sb–O | 24 | 1.998 | 0.0025 | 0.0022 | 0.0027 | 1.936 to 2.085 | 0.0022 to 0.0036 |
| Gd–O | 32 | 2.414 | 0.0166 | 0.0033 | 0.0059 | 2.273 to 2.692 | 0.0040 to 0.0087 |

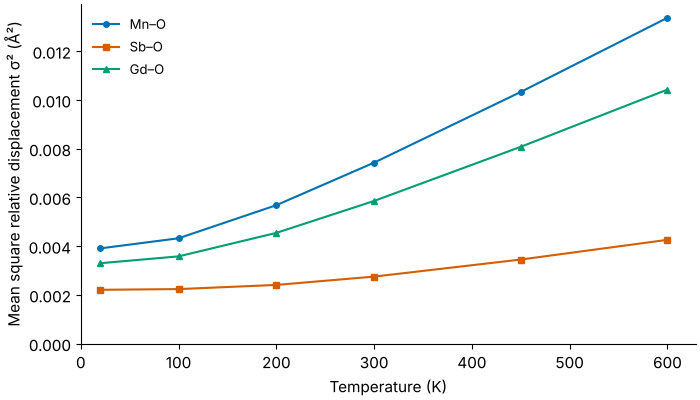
The mean σ² of each kind of near contact in F2. A stiff bond has a small value that rises slowly.

#### Pair distribution

Every pair within 13.5 Å adds a Gaussian of variance σ² at its distance. With ρᵢⱼ(r) the pairs of two elements per Å and per atom, each counted from both of its atoms, ρ the atoms per Å³ and w an element's weight, G(r) = Σ wᵢ·wⱼ·ρᵢⱼ(r)/(⟨w⟩²·r) − 4πr·ρ. Here ρ = 1/11.989. For X-rays w is taken as the atomic number, and for neutrons it is the natural element's scattering length in pymatgen's table. That length is negative for Mn, whose pairs with the other elements give negative peaks. At 300 K, in 1/Å²:

| r (Å) | X-rays | neutrons |
| --- | --- | --- |
| 1.20 | −1.26 | −1.26 |
| 1.30 | −1.36 | −1.36 |
| 1.40 | −1.47 | −1.47 |
| 1.50 | −1.57 | −1.57 |
| 1.60 | −1.68 | −1.68 |
| 1.70 | −1.78 | −1.78 |
| 1.80 | −1.86 | −1.84 |
| 1.90 | −0.39 | 0.92 |
| 2.00 | 1.30 | 3.33 |
| 2.10 | −0.31 | −2.00 |
| 2.20 | −0.56 | −2.84 |
| 2.30 | 0.79 | 0.77 |
| 2.40 | 0.19 | 0.98 |
| 2.50 | −1.33 | −0.38 |
| 2.60 | −1.90 | 0.72 |
| 2.70 | −2.01 | 2.37 |
| 2.80 | −2.25 | 2.90 |
| 2.90 | −2.35 | 2.96 |
| 3.00 | −2.30 | 3.06 |
| 3.10 | −0.60 | 2.20 |
| 3.20 | 2.54 | 0.53 |
| 3.30 | 4.70 | −1.06 |
| 3.40 | 3.24 | −2.02 |
| 3.50 | 0.55 | −2.99 |
| 3.60 | 0.26 | −3.08 |
| 3.70 | 4.02 | −1.52 |
| 3.80 | 3.98 | −1.22 |
| 3.90 | 1.36 | −1.54 |
| 4.00 | 1.56 | −1.58 |
| 4.10 | 1.30 | −2.72 |
| 4.20 | −0.79 | −2.20 |
| 4.30 | −0.01 | 0.56 |
| 4.40 | −1.13 | 0.87 |
| 4.50 | −2.55 | −0.51 |
| 4.60 | −2.26 | −0.58 |
| 4.70 | −1.55 | 1.07 |
| 4.80 | −1.91 | 0.73 |
| 4.90 | −2.61 | 0.12 |
| 5.00 | −2.82 | 0.22 |
| 5.10 | −2.44 | 0.68 |
| 5.20 | −2.57 | 0.57 |
| 5.30 | −1.75 | 1.13 |
| 5.40 | 0.87 | 3.69 |
| 5.50 | 1.99 | 4.54 |
| 5.60 | 4.56 | 4.35 |
| 5.70 | 2.03 | 2.15 |
| 5.80 | −1.67 | −1.02 |
| 5.90 | −2.43 | −3.08 |
| 6.00 | 0.02 | −2.62 |
| 6.10 | 0.38 | −1.94 |
| 6.20 | −0.72 | −1.57 |
| 6.30 | 0.76 | −1.61 |
| 6.40 | 1.86 | −1.58 |
| 6.50 | −0.24 | −1.62 |
| 6.60 | 0.10 | −1.27 |
| 6.70 | 5.65 | 0.19 |
| 6.80 | 9.71 | 1.83 |
| 6.90 | 6.22 | 2.15 |
| 7.00 | 0.69 | 1.52 |
| 7.10 | −1.93 | 0.60 |
| 7.20 | −2.57 | 0.38 |
| 7.30 | −2.46 | 0.11 |
| 7.40 | −2.77 | −0.34 |
| 7.50 | −3.41 | −0.72 |
| 7.60 | −4.86 | −1.44 |
| 7.70 | −4.42 | −0.81 |
| 7.80 | −0.47 | 2.64 |
| 7.90 | −0.68 | 3.27 |
| 8.00 | −3.40 | 0.62 |

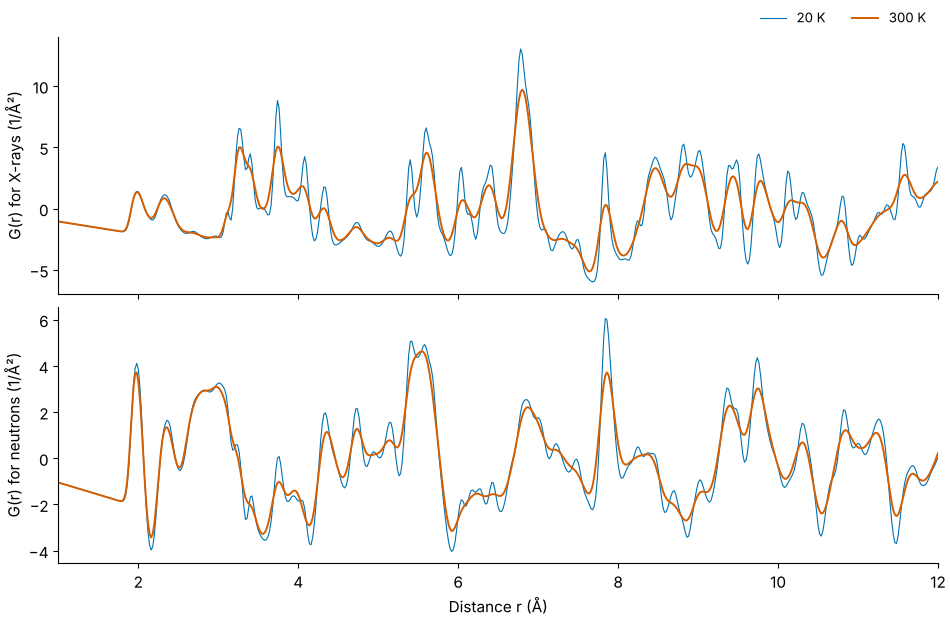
The reduced pair distribution function of F2 at 20 and 300 K, weighted for X-rays and for neutrons. The peaks' widths come from harmonic vibration alone, with no instrument's blur.

#### Kinetic energies and isotopes

An atom's kinetic energy K is half of its share of every mode's energy, and its mean force constant is its mass times its mean square angular frequency. K exceeds the classical 3kT/2 by an amount that, when hot, goes as the force constant over the mass, so among one element's sites the stiffest draws the heavy isotopes most. Modes too soft to count elsewhere are given their classical energy here. For a nominal isotope one unit heavier than the element's mean mass m, whether or not it has one, ln β = (K/kT − 3/2)/(m + 1), to first order in the mass. For the first site below at 300 K that is (53.246/25.852 − 1.5)/(16.00 + 1) = 32.92×10⁻³. Between two phases at equilibrium the difference of their 1000 ln β is the vibrational part of the fractionation, per thousand. In the heaviest elements the nucleus's size matters more.

| Element | Atoms | Nearest neighbour (Å) | K at 20 K (meV) | K at 300 K | K at 600 K | Force constant (N/m) | 1000 ln β at 300 K | At 600 K |
| --- | --- | --- | --- | --- | --- | --- | --- | --- |
| O | 4 | 2.003 | 41.007 | 53.246 | 85.314 | 202 | 32.92 | 8.83 |
| O | 4 | 1.941 | 39.804 | 52.887 | 85.179 | 199 | 32.11 | 8.67 |
| O | 4 | 2.007 | 42.593 | 54.186 | 85.837 | 216 | 35.06 | 9.42 |
| O | 4 | 2.014 | 43.196 | 54.454 | 85.979 | 219 | 35.67 | 9.58 |
| O | 4 | 1.936 | 42.047 | 54.127 | 85.872 | 218 | 34.93 | 9.46 |
| Mn | 4 | 2.103 | 17.482 | 41.690 | 79.043 | 130 | 2.01 | 0.51 |
| Sb | 4 | 1.936 | 22.504 | 44.355 | 80.500 | 580 | 1.76 | 0.46 |
| Gd | 4 | 2.273 | 13.734 | 40.783 | 78.581 | 258 | 0.49 | 0.13 |

### Limits

The motion is harmonic, so the peaks are symmetric. These values have no error bar of their own. The potential has no spins, so magnetic order, its heat capacity and its coupling to the lattice are left out. No separate long-range electric term is added to the phonons, so the splitting of longitudinal from transverse optical modes is missing at Γ and rough near it. Neutrons are strongly absorbed by natural Gd, and that absorption is left out.

## Optical properties of GdMnSbO5 in polymorph F2

Values are for ordering F2-1 (P21/c) alone. It stands for 100% of this polymorph's weight at 300 K, which includes any orderings that have no DFT of their own.

#### Set-up

The cell has 32 atoms, and these vectors in Å, which fix the axes x, y and z and all fractional coordinates: a₁ = (5.4022, 0.0000, -0.0006); a₂ = (0.0000, 5.6791, 0.0000); a₃ = (0.3053, 0.0000, 12.5847). The ground state is that of r²SCAN+rVV10 in VASP, at 600 eV on a 3×3×2 mesh, with 312 valence electrons. A Hubbard U − J of 1.8 eV on the d shell of Mn and 4.7 eV on the f shell of Gd is added, as calculated in VASP for this composition (for Mn chosen within the range tried to match HSE06's moment; for Gd from linear response), and the structure is kept as it was relaxed, without a U and with the relaxation's own spins. The spins are in the lowest collinear order that was found for a cell of 32 atoms, with opposed sublattices.

```
       N       E                     dE             d eps       ncg     rms          rms(c)
DAV:   1     0.922239601770E+04    0.92224E+04   -0.97605E+04 11737   0.125E+04
DAV:   2     0.366151490901E+04   -0.55609E+04   -0.47197E+04  9404   0.256E+03
DAV:   3     0.800039602935E+03   -0.28615E+04   -0.26911E+04  9879   0.940E+02
DAV:   4    -0.150362735899E+03   -0.95040E+03   -0.86838E+03 12160   0.631E+02
DAV:   5    -0.450019984683E+03   -0.29966E+03   -0.26451E+03 12523   0.520E+02
DAV:   6    -0.557011553475E+03   -0.10699E+03   -0.10164E+03 12588   0.344E+02    0.871E+02
DAV:   7    -0.496555352293E+03    0.60456E+02   -0.47496E+02 12472   0.244E+02    0.182E+02
DAV:   8    -0.508158666110E+03   -0.11603E+02   -0.14443E+02 12608   0.152E+02    0.161E+02
DAV:   9    -0.510627128212E+03   -0.24685E+01   -0.91500E+01 12560   0.111E+02    0.481E+01
DAV:  10    -0.514511846074E+03   -0.38847E+01   -0.44635E+01 12582   0.684E+01    0.430E+01
DAV:  11    -0.515935383017E+03   -0.14235E+01   -0.13881E+01 12582   0.447E+01    0.469E+01
DAV:  12    -0.516524885534E+03   -0.58950E+00   -0.56650E+00 12608   0.242E+01    0.698E+01
DAV:  13    -0.516755565490E+03   -0.23068E+00   -0.30335E+00 12304   0.228E+01    0.512E+01
DAV:  14    -0.516939255137E+03   -0.18369E+00   -0.14848E+00 12608   0.111E+01    0.544E+01
DAV:  15    -0.517047738291E+03   -0.10848E+00   -0.77004E-01 12608   0.855E+00    0.447E+01
DAV:  16    -0.517077648680E+03   -0.29910E-01   -0.44260E-01 12608   0.635E+00    0.394E+01
DAV:  17    -0.517102659166E+03   -0.25010E-01   -0.27706E-01 12608   0.519E+00    0.312E+01
DAV:  18    -0.517116833282E+03   -0.14174E-01   -0.19314E-01 12595   0.407E+00    0.241E+01
DAV:  19    -0.517126048711E+03   -0.92154E-02   -0.15158E-01 12608   0.377E+00    0.152E+01
DAV:  20    -0.517131914886E+03   -0.58662E-02   -0.11377E-01 12350   0.376E+00    0.316E+00
DAV:  21    -0.517136122761E+03   -0.42079E-02   -0.83788E-02 12344   0.287E+00    0.487E+00
DAV:  22    -0.517138539942E+03   -0.24172E-02   -0.63165E-02 12240   0.290E+00    0.981E+00
DAV:  23    -0.517141013288E+03   -0.24733E-02   -0.58491E-02 12608   0.248E+00    0.381E+00
DAV:  24    -0.517144902631E+03   -0.38893E-02   -0.41250E-02 12608   0.187E+00    0.170E+00
DAV:  25    -0.517147938350E+03   -0.30357E-02   -0.29821E-02 12608   0.150E+00    0.144E+00
DAV:  26    -0.517150377448E+03   -0.24391E-02   -0.25019E-02 12600   0.140E+00    0.333E-01
DAV:  27    -0.517152342080E+03   -0.19646E-02   -0.19890E-02 12608   0.129E+00    0.736E-02
DAV:  28    -0.517153910438E+03   -0.15684E-02   -0.15791E-02 12608   0.103E+00    0.132E-01
DAV:  29    -0.517155160406E+03   -0.12500E-02   -0.12558E-02 12592   0.983E-01    0.743E-02
DAV:  30    -0.517156176690E+03   -0.10163E-02   -0.10132E-02 12608   0.794E-01    0.845E-02
DAV:  31    -0.517157002716E+03   -0.82603E-03   -0.82697E-03 12608   0.778E-01    0.172E-01
DAV:  32    -0.517157676064E+03   -0.67335E-03   -0.66861E-03 12608   0.645E-01    0.147E-01
DAV:  33    -0.517158201056E+03   -0.52499E-03   -0.53169E-03 12608   0.603E-01    0.220E-01
DAV:  34    -0.517158625094E+03   -0.42404E-03   -0.42823E-03 12608   0.499E-01    0.233E-01
DAV:  35    -0.517158962300E+03   -0.33721E-03   -0.34357E-03 12608   0.478E-01    0.208E-01
DAV:  36    -0.517159241799E+03   -0.27950E-03   -0.28157E-03 12592   0.394E-01    0.197E-01
DAV:  37    -0.517159465739E+03   -0.22394E-03   -0.22452E-03 12576   0.384E-01    0.189E-01
DAV:  38    -0.517159636442E+03   -0.17070E-03   -0.18091E-03 12368   0.311E-01    0.138E-01
DAV:  39    -0.517159775261E+03   -0.13882E-03   -0.14405E-03 12240   0.314E-01    0.108E-01
DAV:  40    -0.517159881017E+03   -0.10576E-03   -0.11256E-03 11960   0.243E-01    0.961E-02
DAV:  41    -0.517159969505E+03   -0.88488E-04   -0.91660E-04 11752   0.242E-01    0.879E-02
DAV:  42    -0.517160042037E+03   -0.72532E-04   -0.73428E-04 11592   0.191E-01    0.891E-02
DAV:  43    -0.517160098406E+03   -0.56369E-04   -0.59109E-04 11344   0.193E-01    0.822E-02
DAV:  44    -0.517160145471E+03   -0.47065E-04   -0.47266E-04 10848   0.155E-01    0.902E-02
DAV:  45    -0.517160181922E+03   -0.36451E-04   -0.37441E-04 10376   0.152E-01    0.901E-02
DAV:  46    -0.517160212129E+03   -0.30207E-04   -0.29414E-04  9496   0.118E-01    0.102E-01
DAV:  47    -0.517160236880E+03   -0.24752E-04   -0.23605E-04  9144   0.116E-01    0.109E-01
DAV:  48    -0.517160255514E+03   -0.18634E-04   -0.18273E-04  8376   0.918E-02    0.113E-01
DAV:  49    -0.517160269342E+03   -0.13828E-04   -0.14326E-04  7816   0.865E-02    0.109E-01
DAV:  50    -0.517160280938E+03   -0.11596E-04   -0.10896E-04  7176   0.707E-02    0.113E-01
DAV:  51    -0.517160283399E+03   -0.24613E-05   -0.82982E-05  6720   0.681E-02
   1 F= -.51716028E+03 E0= -.51716028E+03  d E =-.881353E-66  mag=    -0.0000
```

Its density was then held while many empty bands were found on other meshes. ε₂ is the sum of the squared dipoles of all the vertical transitions at each energy, broadened by Gaussians of 0.1 eV, since tetrahedra need too much memory in so large a cell. This treats electrons and holes as independent, so it has no excitons, no local fields and no transitions that need a phonon. These are the optical run's main settings.

```
ENCUT = 600
NBANDS = 276
ISMEAR = 0
SIGMA = 0.1
ISPIN = 2
LDAU = True
LDAUL = -1 2 -1 3
LDAUU = 0.0 1.8 0.0 4.7
METAGGA = R2SCAN
LUSE_VDW = True
BPARAM = 11.95
CPARAM = 0.0093
ICHARG = 11
LOPTICS = True
OMEGAMAX = 120
NEDOS = 12001
CSHIFT = 1e-06
```

#### Convergence

Both meshes are moved off Γ by half a step, along each axis that has more than one point. A point that lies right on a light band's edge gives that edge too much weight, and here the edge is at Γ.

On the 4×4×1 mesh VASP's real part begins with the static tensor:

```
  frequency dependent      REAL DIELECTRIC FUNCTION (independent particle, no local field effects) density-density
     E(ev)        X           Y           Z
    0.000000    4.338464    4.193051    4.120610
```

On the 5×5×2 mesh VASP's real part begins with the static tensor:

```
  frequency dependent      REAL DIELECTRIC FUNCTION (independent particle, no local field effects) density-density
     E(ev)        X           Y           Z
    0.000000    4.360775    4.213442    4.128168
```

| Mesh | Distinct points | Bands | Complete to (eV) | Least direct gap (eV) | ε₁(0) along x | Along y | Along z | Mean |
| --- | --- | --- | --- | --- | --- | --- | --- | --- |
| 4×4×1 | 4 | 280 | 20.85 | 2.187 | 4.338 | 4.193 | 4.120 | 4.217 |
| 5×5×2 | 15 | 288 | 22.03 | 2.162 | 4.360 | 4.213 | 4.128 | 4.234 |

A run is complete up to its top band's lowest level, measured from the valence top. VASP rounds the number of bands up to suit its processors, so two meshes can have unlike numbers. The finer mesh is the one used from here on. As a check, the static limit was also summed directly from the dipoles at the mesh's points, as ε = 1 + (8π e²/V) Σ w r²/ΔE, where r² is the squared dipole as a mean over x, y and z, with e² = 14.400 eV Å, V = 386.09 Å³ and w each point's weight with its spins. That gives 4.234, against 4.234 from VASP. Up to 18 eV, where both runs are complete, this sum is 3.877 on the coarser mesh and 3.873 on the finer. The table shows how this sum and the oscillator strengths build up with the transitions' energy.

| Up to (eV) | ε₁(0) so far | Electrons' worth of strength |
| --- | --- | --- |
| 3 | 1.041 | 0.08 |
| 4 | 1.208 | 0.67 |
| 5 | 1.385 | 1.67 |
| 6 | 1.605 | 3.55 |
| 7 | 1.841 | 6.35 |
| 8 | 2.160 | 11.40 |
| 9 | 2.554 | 19.40 |
| 10 | 2.933 | 28.92 |
| 12 | 3.362 | 43.12 |
| 14 | 3.593 | 53.91 |
| 16 | 3.743 | 63.29 |
| 18 | 3.873 | 73.78 |
| 20 | 3.970 | 83.60 |
| 22 | 4.036 | 91.69 |
| 24 | 4.081 | 98.30 |
| 26 | 4.116 | 104.45 |
| 28 | 4.151 | 111.62 |
| 30 | 4.184 | 119.33 |
| all | 4.234 | 143.43 |

A complete set of bands would give about the cell's 312 electrons, so 169 are missing, all in transitions above 22.03 eV. One electron's strength at the energy ΔE adds (4π e² ħ²/mV)/ΔE² = 3.57 eV²/ΔE² to the static permittivity. So the permittivity here is too low, by at most 169 × 3.57/22.03² = 1.24, and by less as far as those transitions lie higher.

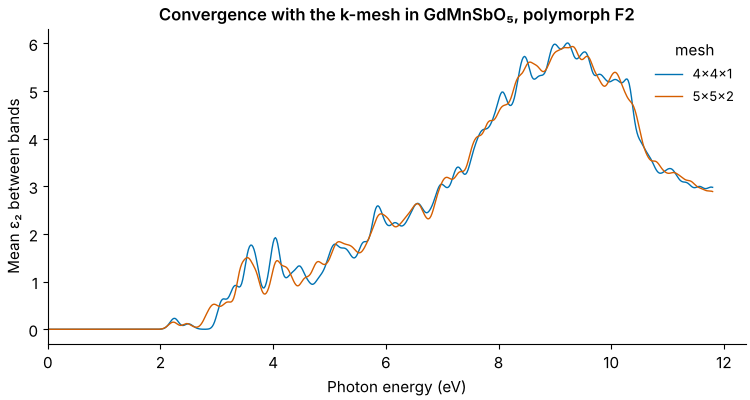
The mean ε₂ of transitions between bands on each k-mesh, as calculated, with no shift and no further smoothing.

#### The gap

The band edges were sought on the finer mesh and in a further run at the held density, at Γ and at the points where the band edges lay without a U. These are VASP's levels in eV round the gap, where the edges and the least direct gap lie. The two spins have the same levels, so either stands for both.

```
 spin component 1
 k-point     2 :       0.0000    0.0000    0.2500
  band No.  band energies     occupation
    155       6.1194      1.00000
    156       6.1743      1.00000
    157       8.1319      0.00000
    158       8.9086      0.00000
 spin component 1
 k-point     3 :       0.0000    0.0000    0.0000
  band No.  band energies     occupation
    155       6.1188      1.00000
    156       6.1653      1.00000
    157       7.9815      0.00000
    158       9.0830      0.00000
```

So r²SCAN+rVV10+U has the valence top at (0, 0, 0.25) and the conduction bottom at Γ, and its gap is 7.9815 − 6.1743 = 1.807 eV. The least direct gap is 1.816 eV, at Γ.

A semilocal functional tends to make gaps too narrow, so the levels were calculated again in the hybrid HSE06, with no U. A gap needs fewer k-points than a spectrum does. It was run at 500 eV on a 3×3×1 mesh, with the points where the band edges lay without a U added at no weight where the mesh lacks them. r²SCAN+U was run first with the same settings and no rVV10, to give the starting orbitals and a gap to compare with.

```
 spin component 1
 k-point     5 :       0.0000    0.0000    0.2500
  band No.  band energies     occupation
    155       6.1264      1.00000
    156       6.1819      1.00000
    157       8.1757      0.00000
    158       8.9432      0.00000
 spin component 1
 k-point     1 :       0.0000    0.0000    0.0000
  band No.  band energies     occupation
    155       6.1258      1.00000
    156       6.1728      1.00000
    157       8.0271      0.00000
    158       9.1133      0.00000
```

Its gap is 8.0271 − 6.1819 = 1.845 eV, and its least direct gap among these few points 1.854 eV. The hybrid then took these settings and cycles.

```
ENCUT = 500
NBANDS = 176
ISPIN = 2
GGA = PE
LHFCALC = True
HFSCREEN = 0.20787
PRECFOCK = Fast
```

```
       N       E                     dE             d eps       ncg     rms          rms(c)
DAV:   1    -0.383757850799E+03   -0.38376E+03   -0.66158E+00  5392   0.211E+01    0.729E+01
DAV:   2    -0.383905106785E+03   -0.14726E+00   -0.13783E+00  6848   0.104E+01    0.650E+01
DAV:   3    -0.383918738407E+03   -0.13632E-01   -0.23961E-01  7008   0.437E+00    0.477E+01
DAV:   4    -0.383925063658E+03   -0.63253E-02   -0.92150E-02  7040   0.254E+00    0.360E+01
DAV:   5    -0.383926781830E+03   -0.17182E-02   -0.31679E-02  6400   0.149E+00    0.270E+01
DAV:   6    -0.383926997303E+03   -0.21547E-03   -0.14079E-02  4912   0.925E-01    0.202E+01
DAV:   7    -0.383927066950E+03   -0.69647E-04   -0.84844E-03  3696   0.633E-01    0.151E+01
DAV:   8    -0.383927234599E+03   -0.16765E-03   -0.63232E-03  3376   0.528E-01    0.113E+01
DAV:   9    -0.383927590725E+03   -0.35613E-03   -0.62516E-03  3712   0.524E-01    0.850E+00
DAV:  10    -0.383927882371E+03   -0.29165E-03   -0.43845E-03  3712   0.510E-01    0.636E+00
DAV:  11    -0.383928129201E+03   -0.24683E-03   -0.32939E-03  3664   0.499E-01    0.477E+00
DAV:  12    -0.383928351170E+03   -0.22197E-03   -0.26594E-03  3568   0.443E-01
   1 F= -.38392835E+03 E0= -.38392835E+03  d E =-.856041E-66  mag=    -0.0000
```

These are its levels at every point that was run, in spin 1.

```
 spin component 1
 k-point     1 :       0.0000    0.0000    0.0000
  band No.  band energies     occupation
    155       5.3701      1.00000
    156       5.4155      1.00000
    157       8.2345      0.00000
    158       9.3956      0.00000
 k-point     2 :       0.3333    0.0000    0.0000
  band No.  band energies     occupation
    155       5.2450      1.00000
    156       5.3256      1.00000
    157       9.2107      0.00000
    158       9.6667      0.00000
 k-point     3 :       0.0000    0.3333    0.0000
  band No.  band energies     occupation
    155       5.0867      1.00000
    156       5.2036      1.00000
    157       9.1234      0.00000
    158       9.6589      0.00000
 k-point     4 :       0.3333    0.3333    0.0000
  band No.  band energies     occupation
    155       5.1248      1.00000
    156       5.2738      1.00000
    157       9.5753      0.00000
    158       9.7534      0.00000
 k-point     5 :       0.0000    0.0000    0.2500
  band No.  band energies     occupation
    155       5.3711      1.00000
    156       5.4248      1.00000
    157       8.3875      0.00000
    158       9.2050      0.00000
```

The valence top lies at (0, 0, 0.25) and the conduction bottom at Γ, so the gap is 8.2345 − 5.4248 = 2.810 eV. Among these points the least direct gap is 2.819 eV, at Γ. At the same settings the hybrid thus changes the gap by +0.964 eV. Those settings, with no rVV10, a lower cutoff and fewer points, take the gap from r²SCAN+rVV10+U's 1.807 to 1.845 eV, which no error bar here covers. Against the gap of the spectrum's own bands, HSE06's lies 2.8097 − 1.8072 = 1.0025 eV higher. Moving all their empty levels up by that puts their least direct gap at 1.816 + 1.002 = 2.82 eV.

For an error bar both were run again on a 2×2×1 mesh. First r²SCAN+U, then HSE06:

```
 spin component 1
 k-point     5 :       0.0000    0.0000    0.2500
  band No.  band energies     occupation
    155       6.1274      1.00000
    156       6.1831      1.00000
    157       8.1767      0.00000
    158       8.9443      0.00000
 spin component 1
 k-point     1 :       0.0000    0.0000    0.0000
  band No.  band energies     occupation
    155       6.1267      1.00000
    156       6.1739      1.00000
    157       8.0272      0.00000
    158       9.1134      0.00000
```

```
 spin component 1
 k-point     5 :       0.0000    0.0000    0.2500
  band No.  band energies     occupation
    155       5.3648      1.00000
    156       5.4205      1.00000
    157       8.3961      0.00000
    158       9.2118      0.00000
 spin component 1
 k-point     1 :       0.0000    0.0000    0.0000
  band No.  band energies     occupation
    155       5.3653      1.00000
    156       5.4124      1.00000
    157       8.2434      0.00000
    158       9.4018      0.00000
```

Here the gaps are 8.0272 − 6.1831 = 1.844 eV and 8.2434 − 5.4205 = 2.823 eV, so the hybrid's change is +0.979 eV. HSE06's gaps on the two meshes differ by |2.8097 − 2.8229| = 0.0132 eV.

Spin–orbit coupling was left out, since without a U no p, d or f shell of arsenic or a heavier element makes up 5% of either band edge.

#### Which transitions are allowed

A transition's oscillator strength along an axis is f = ΔE |r|² / (ħ²/2m), with r the dipole between its two states, read from VASP's file WAVEDER. It is added up over degenerate levels, for one spin. ħ²/2m is 3.810 eV Å². Here and below, physical constants are CODATA's. V1 is the highest filled band and C1 the lowest empty one. Here a transition counts as allowed if f reaches 0.05 along some axis, as forbidden if it stays under 0.001, and as weak in between. These are the lowest at the points of the further run, among those from at most the 11 highest filled bands to at most the 7 lowest empty ones, with r²SCAN+rVV10+U's own energies.

At (0.1, 0.1, 0.25):

| ΔE (eV) | From | To | r² along x, y, z (Å²) | f along x | f along y | f along z | Kind |
| --- | --- | --- | --- | --- | --- | --- | --- |
| 2.162 | V1 (Mn d 59% and O p 37%) | C1 (O p 36%, Sb s 31% and O s 20%) | 0.0102, 0.0392, 0.0458 | 0.0058 | 0.0223 | 0.0260 | weak |
| 2.242 | V2 (Mn d 61% and O p 34%) | C1 (O p 36%, Sb s 31% and O s 20%) | 0.0748, 0.0290, 0.0130 | 0.0440 | 0.0171 | 0.0077 | weak |
| 2.442 | V3 (Mn d 62% and O p 33%) | C1 (O p 36%, Sb s 31% and O s 20%) | 0.0077, 0.0223, 0.1308 | 0.0050 | 0.0143 | 0.0838 | allowed |
| 2.611 | V4 (Mn d 60% and O p 34%) | C1 (O p 36%, Sb s 31% and O s 20%) | 0.0048, 0.0054, 0.0160 | 0.0033 | 0.0037 | 0.0109 | weak |
| 2.869 | V1 (Mn d 59% and O p 37%) | C2 (O p 45%, Sb s 30% and O s 12%) | 0.0396, 0.0072, 0.0235 | 0.0298 | 0.0054 | 0.0177 | weak |
| 2.948 | V2 (Mn d 61% and O p 34%) | C2 (O p 45%, Sb s 30% and O s 12%) | 0.0041, 0.0411, 0.0028 | 0.0032 | 0.0318 | 0.0021 | weak |
| 3.148 | V3 (Mn d 62% and O p 33%) | C2 (O p 45%, Sb s 30% and O s 12%) | 0.0767, 0.0169, 0.0943 | 0.0634 | 0.0140 | 0.0779 | allowed |
| 3.318 | V4 (Mn d 60% and O p 34%) | C2 (O p 45%, Sb s 30% and O s 12%) | 0.0046, 0.0204, 0.0099 | 0.0040 | 0.0178 | 0.0086 | weak |
| 3.405 | V1 (Mn d 59% and O p 37%) | C3 (O p 38% and Sb s 34%) | 0.0144, 0.0088, 0.0141 | 0.0128 | 0.0078 | 0.0126 | weak |
| 3.485 | V2 (Mn d 61% and O p 34%) | C3 (O p 38% and Sb s 34%) | 0.0576, 0.0095, 0.0009 | 0.0527 | 0.0087 | 0.0008 | allowed |

At (0, 0, 0.25):

| ΔE (eV) | From | To | r² along x, y, z (Å²) | f along x | f along y | f along z | Kind |
| --- | --- | --- | --- | --- | --- | --- | --- |
| 1.958 | V1 (Mn d 59% and O p 37%) | C1 (O p 33%, Sb s 32% and O s 23%) | 0.0036, 0.0257, 0.0421 | 0.0018 | 0.0132 | 0.0216 | weak |
| 2.013 | V2 (Mn d 61% and O p 34%) | C1 (O p 33%, Sb s 32% and O s 23%) | 0.0057, 0.0065, 0.0035 | 0.0030 | 0.0034 | 0.0018 | weak |
| 2.256 | V3 (Mn d 61% and O p 34%) | C1 (O p 33%, Sb s 32% and O s 23%) | 0.0600, 0.0012, 0.1307 | 0.0355 | 0.0007 | 0.0774 | allowed |
| 2.412 | V4 (Mn d 59% and O p 35%) | C1 (O p 33%, Sb s 32% and O s 23%) | 0.0175, 0.0141, 0.0021 | 0.0111 | 0.0089 | 0.0014 | weak |
| 2.734 | V1 (Mn d 59% and O p 37%) | C2 (O p 44%, Sb s 30% and O s 13%) | 0.0062, 0.0009, 0.0079 | 0.0044 | 0.0007 | 0.0056 | weak |
| 2.789 | V2 (Mn d 61% and O p 34%) | C2 (O p 44%, Sb s 30% and O s 13%) | 0.0013, 0.0184, 0.0002 | 0.0009 | 0.0135 | 0.0001 | weak |
| 3.032 | V3 (Mn d 61% and O p 34%) | C2 (O p 44%, Sb s 30% and O s 13%) | 0.0775, 0.0048, 0.0803 | 0.0617 | 0.0038 | 0.0639 | allowed |
| 3.189 | V4 (Mn d 59% and O p 35%) | C2 (O p 44%, Sb s 30% and O s 13%) | 0.0040, 0.0209, 0.0190 | 0.0034 | 0.0175 | 0.0159 | weak |
| 3.345 | V5 (Mn d 61% and O p 36%) | C1 (O p 33%, Sb s 32% and O s 23%) | 0.0001, 0.0115, 0.0463 | 0.0001 | 0.0101 | 0.0407 | weak |
| 3.360 | V1 (Mn d 59% and O p 37%) | C3 (O p 37% and Sb s 34%) | 0.0003, 0.0027, 0.0049 | 0.0003 | 0.0024 | 0.0043 | weak |

At Γ:

| ΔE (eV) | From | To | r² along x, y, z (Å²) | f along x | f along y | f along z | Kind |
| --- | --- | --- | --- | --- | --- | --- | --- |
| 1.816 | V1 (Mn d 59% and O p 36%) | C1 (Sb s 33%, O p 30% and O s 25%) | 0.0000, 0.0397, 0.0000 | 0.0000 | 0.0189 | 0.0000 | weak |
| 1.863 | V2 (Mn d 61% and O p 34%) | C1 (Sb s 33%, O p 30% and O s 25%) | 0.0127, 0.0000, 0.0053 | 0.0062 | 0.0000 | 0.0026 | weak |
| 2.164 | V3 (Mn d 64% and O p 31%) | C1 (Sb s 33%, O p 30% and O s 25%) | 0.0000, 0.0093, 0.0000 | 0.0000 | 0.0053 | 0.0000 | weak |
| 2.203 | V4 (Mn d 56% and O p 38%) | C1 (Sb s 33%, O p 30% and O s 25%) | 0.0726, 0.0000, 0.0940 | 0.0420 | 0.0000 | 0.0544 | allowed |
| 2.918 | V1 (Mn d 59% and O p 36%) | C2 (O p 45% and Sb s 30%) | 0.0039, 0.0000, 0.0003 | 0.0030 | 0.0000 | 0.0003 | weak |
| 2.964 | V2 (Mn d 61% and O p 34%) | C2 (O p 45% and Sb s 30%) | 0.0000, 0.0177, 0.0000 | 0.0000 | 0.0137 | 0.0000 | weak |
| 3.197 | V5 (Mn d 62% and O p 34%) | C1 (Sb s 33%, O p 30% and O s 25%) | 0.0000, 0.0405, 0.0000 | 0.0000 | 0.0340 | 0.0000 | weak |
| 3.199 | V6 (Mn d 55% and O p 42%) | C1 (Sb s 33%, O p 30% and O s 25%) | 0.0217, 0.0000, 0.3102 | 0.0182 | 0.0000 | 0.2605 | allowed |
| 3.244 | V7 (Mn d 64% and O p 33%) | C1 (Sb s 33%, O p 30% and O s 25%) | 0.0000, 0.3810, 0.0000 | 0.0000 | 0.3244 | 0.0000 | allowed |
| 3.265 | V3 (Mn d 64% and O p 31%) | C2 (O p 45% and Sb s 30%) | 0.0704, 0.0000, 0.0158 | 0.0604 | 0.0000 | 0.0135 | allowed |

The lowest transition, at Γ, goes from Mn d 59% and O p 36% to Sb s 33%, O p 30% and O s 25%. It is weak, with f = 0.019 along y. The lowest allowed one at the points listed lies 0.387 eV higher, at Γ.

#### The spectrum

These are rows of VASP's imaginary part, every 0.1 eV and then every 0.5, on the 5×5×2 mesh, from just under the gap, before any shift.

```
  frequency dependent IMAGINARY DIELECTRIC FUNCTION (independent particle, no local field effects) density-density
     E(ev)      X         Y         Z
    1.600000    0.000000    0.000000    0.000000
    1.700000    0.000000    0.000000    0.000000
    1.800000    0.000000    0.000000    0.000000
    1.900000    0.000017    0.000057    0.000068
    2.000000    0.001526    0.004296    0.005152
    2.100000    0.030286    0.053772    0.057776
    2.200000    0.143919    0.164293    0.106507
    2.300000    0.133224    0.143692    0.060953
    2.400000    0.056558    0.049773    0.178476
    2.500000    0.094368    0.034232    0.211778
    2.600000    0.054206    0.030519    0.070121
    2.700000    0.070313    0.103024    0.066413
    2.800000    0.266765    0.404653    0.141484
    2.900000    0.598107    0.698596    0.151240
    3.000000    0.711183    0.528332    0.299474
    3.100000    0.538101    0.432617    0.519390
    3.200000    0.560890    0.654744    0.508487
    3.300000    0.635750    0.823493    0.518898
    3.400000    1.354062    1.214549    1.094680
    3.500000    1.771530    1.447287    1.233965
    3.600000    1.537792    1.696752    1.068803
    3.700000    1.168925    1.679587    0.769416
    3.800000    1.134549    0.938095    0.377682
    3.900000    1.259030    0.727002    0.448575
    4.000000    1.453948    1.337576    1.042140
    4.100000    1.511645    1.403127    1.245562
    4.200000    1.503739    1.228610    1.202043
    4.300000    1.649465    1.009182    0.891067
    4.400000    1.496437    0.803160    0.520565
    4.500000    1.025311    1.121940    0.773195
    4.600000    1.079768    0.992500    1.194976
    4.700000    1.400487    0.973104    1.445158
    4.800000    1.515132    1.127431    1.670071
    4.900000    1.532020    1.164060    1.347786
    5.000000    1.808168    1.251980    1.345108
    5.100000    2.172549    1.555434    1.597155
    5.200000    2.190558    1.689559    1.590775
    5.300000    2.068786    1.601467    1.683106
    5.400000    1.962714    1.432728    1.800996
    5.500000    1.741574    1.326743    1.747260
    5.600000    1.754300    1.475435    1.769342
    5.700000    2.179832    1.892743    1.695500
    5.800000    2.487375    2.346223    1.850057
    5.900000    2.737218    2.463861    2.056772
    6.000000    2.681164    2.233563    2.187808
    6.100000    2.414697    2.066970    2.187103
    6.200000    2.283606    1.956221    2.238435
    6.300000    2.340376    2.060410    2.403998
    6.400000    2.399257    2.325689    2.567248
    6.500000    2.561237    2.555429    2.667029
    6.600000    2.875330    2.268453    2.632286
    6.700000    2.659124    2.065726    2.423982
    6.800000    2.493363    2.294182    2.345288
    6.900000    2.951193    2.639148    2.657112
    7.000000    3.287665    3.074936    2.917046
    7.100000    3.325815    3.161072    3.093193
    7.200000    3.131569    3.105137    3.258400
    7.300000    3.270361    3.223044    3.359413
    7.400000    3.382499    3.478032    3.181468
    7.500000    3.834919    4.006472    3.280452
    7.600000    4.308803    4.269898    3.450834
    7.700000    4.296906    4.230289    3.743906
    7.800000    4.437499    4.343970    4.141562
    7.900000    4.443760    4.453782    4.285883
    8.000000    4.645164    4.584505    4.465052
    8.100000    4.740254    4.669916    4.671682
    8.200000    4.842650    4.710754    4.839758
    8.300000    5.376220    4.997851    5.100978
    8.400000    5.604448    5.212724    5.281472
    8.500000    5.631649    5.379503    5.589143
    8.600000    5.675961    5.321344    5.812648
    8.700000    5.717914    5.272560    5.563895
    8.800000    5.606093    5.141865    5.396204
    8.900000    5.894685    5.270054    5.611235
    9.000000    6.373764    5.417782    5.673548
    9.100000    6.529851    5.441932    5.691776
    9.200000    6.639119    5.387900    5.669202
    9.300000    7.037636    5.312015    5.434544
    9.400000    6.937411    5.252075    5.190597
    9.500000    6.427584    5.364839    5.206101
    9.600000    6.439820    5.490467    5.222517
    9.700000    6.093397    5.271203    4.951406
    9.800000    5.727062    5.099314    4.832635
    9.900000    5.384098    5.200364    4.747638
   10.000000    5.378645    5.428902    5.141640
   10.100000    5.177110    5.542223    5.382232
   10.200000    4.835476    5.290603    5.149553
   10.300000    4.791427    4.945292    4.789472
   10.400000    4.627209    4.731423    4.638103
   10.500000    3.951208    4.474010    4.268919
   10.600000    3.554771    4.005123    3.733546
   10.700000    3.456059    3.748769    3.437706
   10.800000    3.360155    3.823764    3.361220
   10.900000    3.099929    3.803700    3.202382
   11.000000    3.045312    3.650924    3.159937
   11.100000    2.921364    3.657154    3.285031
   11.200000    2.836663    3.572140    3.300381
   11.300000    2.823949    3.500951    3.157037
   11.400000    2.809979    3.421283    3.076882
   11.500000    2.725558    3.318028    3.031108
   11.600000    2.628227    3.287121    2.961900
   11.700000    2.570774    3.202137    2.932251
   11.800000    2.614255    3.212824    2.842232
   12.000000    2.690389    3.027968    2.712719
   12.500000    2.619845    2.647884    2.738247
   13.000000    2.344666    2.173681    2.335122
   13.500000    1.851676    2.121804    2.140119
   14.000000    1.706130    1.926118    1.973979
   14.500000    1.719876    1.883362    1.921830
   15.000000    1.683623    1.823714    2.041351
   15.500000    1.410486    1.675438    1.880382
   16.000000    1.543185    1.690495    1.703753
   16.500000    1.793406    1.809010    1.670632
   17.000000    1.759389    1.897629    1.724082
   17.500000    1.765345    1.818586    1.645467
   18.000000    1.582388    1.590320    1.447340
   18.500000    1.725037    1.587804    1.498786
   19.000000    1.481139    1.434192    1.523449
   19.500000    1.424866    1.344304    1.432383
   20.000000    1.295998    1.225521    1.418737
   20.500000    1.204057    1.159569    1.210023
   21.000000    1.084702    1.096184    1.047993
   21.500000    0.959207    0.910685    0.946296
   22.000000    0.856341    0.825608    0.883433
```

Every transition under 30 eV was moved up by the 1.002 eV that brings the gap to HSE06's, with its dipole kept, and ε₁ was found again. That takes the mean static permittivity from 4.23 to 3.89, with principal values from 3.81 to 3.99.

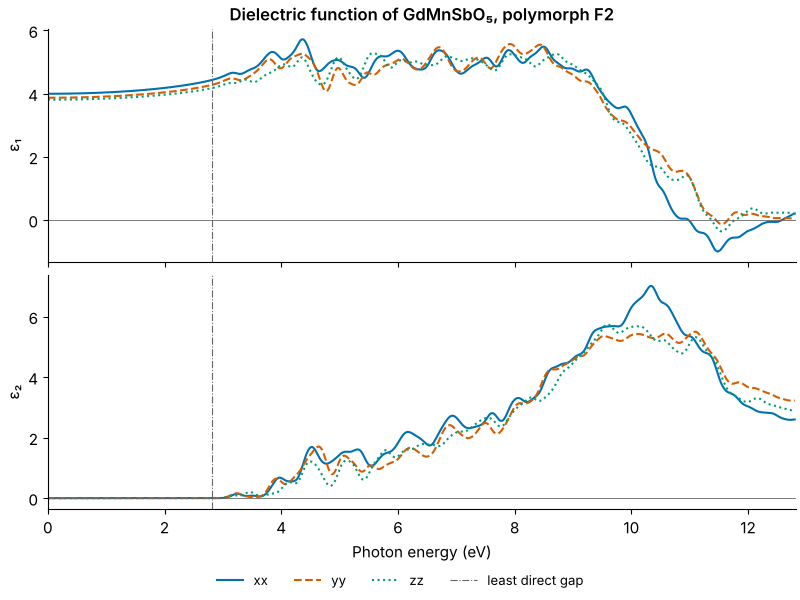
The real (top) and imaginary (bottom) diagonal parts of the dielectric tensor from independent transitions in r²SCAN+rVV10+U, moved up by 1.00 eV to HSE06's gap, smoothed by 0.05 eV.

The table gives the tensor that results, in the axes above, each value as a mean over 0.02 eV. The complex index is n + ik = √ε, the absorption coefficient is α = 4πk/λ, and the reflectance face on is |(√ε − 1)/(√ε + 1)|². In the table n, k and α are those of the mean of the tensor's diagonal, and R is the mean over its three principal polarisations.

| Energy (eV) | ε₁ xx | ε₁ yy | ε₁ zz | ε₁ xz | ε₂ xx | ε₂ yy | ε₂ zz | ε₂ xz | n | k | α (1/µm) | R (%) |
| --- | --- | --- | --- | --- | --- | --- | --- | --- | --- | --- | --- | --- |
| 0.0 | 3.99 | 3.87 | 3.81 | 0.01 | 0.00 | 0.00 | 0.00 | 0.00 | 1.972 | 0.000 | 0.00 | 10.7 |
| 0.5 | 4.00 | 3.88 | 3.82 | 0.01 | 0.00 | 0.00 | 0.00 | 0.00 | 1.975 | 0.000 | 0.00 | 10.7 |
| 1.0 | 4.04 | 3.91 | 3.84 | 0.01 | 0.00 | 0.00 | 0.00 | 0.00 | 1.982 | 0.000 | 0.00 | 10.8 |
| 1.5 | 4.09 | 3.96 | 3.89 | 0.01 | 0.00 | 0.00 | 0.00 | 0.00 | 1.995 | 0.000 | 0.00 | 11.0 |
| 1.9 | 4.16 | 4.02 | 3.95 | 0.02 | 0.00 | 0.00 | 0.00 | 0.00 | 2.010 | 0.000 | 0.00 | 11.3 |
| 2.0 | 4.18 | 4.04 | 3.96 | 0.02 | 0.00 | 0.00 | 0.00 | 0.00 | 2.015 | 0.000 | 0.00 | 11.3 |
| 2.1 | 4.20 | 4.06 | 3.98 | 0.02 | 0.00 | 0.00 | 0.00 | 0.00 | 2.020 | 0.000 | 0.00 | 11.4 |
| 2.2 | 4.22 | 4.08 | 4.00 | 0.02 | 0.00 | 0.00 | 0.00 | 0.00 | 2.025 | 0.000 | 0.00 | 11.5 |
| 2.3 | 4.25 | 4.11 | 4.02 | 0.02 | 0.00 | 0.00 | 0.00 | 0.00 | 2.031 | 0.000 | 0.00 | 11.6 |
| 2.4 | 4.28 | 4.13 | 4.05 | 0.02 | 0.00 | 0.00 | 0.00 | 0.00 | 2.038 | 0.000 | 0.00 | 11.7 |
| 2.5 | 4.31 | 4.16 | 4.07 | 0.02 | 0.00 | 0.00 | 0.00 | 0.00 | 2.045 | 0.000 | 0.00 | 11.8 |
| 2.6 | 4.34 | 4.19 | 4.10 | 0.02 | 0.00 | 0.00 | 0.00 | 0.00 | 2.052 | 0.000 | 0.00 | 11.9 |
| 2.7 | 4.38 | 4.23 | 4.13 | 0.02 | 0.00 | 0.00 | 0.00 | 0.00 | 2.061 | 0.000 | 0.00 | 12.0 |
| 2.8 | 4.42 | 4.27 | 4.17 | 0.02 | 0.00 | 0.00 | 0.00 | 0.00 | 2.071 | 0.000 | 0.00 | 12.2 |
| 2.9 | 4.47 | 4.32 | 4.21 | 0.03 | 0.00 | 0.00 | 0.00 | 0.00 | 2.082 | 0.000 | 0.00 | 12.3 |
| 3.0 | 4.54 | 4.39 | 4.27 | 0.03 | 0.00 | 0.00 | 0.01 | 0.00 | 2.097 | 0.001 | 0.03 | 12.6 |
| 3.1 | 4.63 | 4.48 | 4.34 | 0.03 | 0.03 | 0.05 | 0.06 | 0.01 | 2.118 | 0.011 | 0.35 | 12.8 |
| 3.2 | 4.67 | 4.48 | 4.32 | 0.02 | 0.15 | 0.17 | 0.11 | -0.01 | 2.120 | 0.033 | 1.07 | 12.9 |
| 3.3 | 4.60 | 4.40 | 4.38 | 0.06 | 0.13 | 0.14 | 0.06 | -0.02 | 2.112 | 0.026 | 0.88 | 12.8 |
| 3.4 | 4.70 | 4.48 | 4.47 | 0.09 | 0.05 | 0.05 | 0.18 | 0.05 | 2.133 | 0.022 | 0.75 | 13.1 |
| 3.5 | 4.78 | 4.59 | 4.35 | 0.01 | 0.09 | 0.03 | 0.21 | 0.10 | 2.139 | 0.026 | 0.93 | 13.2 |
| 3.6 | 4.87 | 4.74 | 4.40 | -0.04 | 0.05 | 0.03 | 0.07 | 0.03 | 2.160 | 0.012 | 0.43 | 13.5 |
| 3.7 | 5.09 | 4.96 | 4.56 | 0.00 | 0.07 | 0.10 | 0.06 | 0.01 | 2.207 | 0.017 | 0.64 | 14.2 |
| 3.8 | 5.31 | 5.14 | 4.65 | -0.03 | 0.27 | 0.40 | 0.14 | 0.03 | 2.244 | 0.061 | 2.34 | 14.7 |
| 3.9 | 5.33 | 4.93 | 4.74 | -0.06 | 0.61 | 0.70 | 0.15 | -0.07 | 2.239 | 0.109 | 4.29 | 14.7 |
| 4.0 | 5.06 | 4.74 | 4.94 | 0.12 | 0.70 | 0.52 | 0.29 | -0.13 | 2.219 | 0.114 | 4.63 | 14.5 |
| 4.1 | 5.12 | 5.00 | 4.90 | 0.21 | 0.53 | 0.43 | 0.53 | 0.10 | 2.240 | 0.112 | 4.64 | 14.7 |
| 4.2 | 5.26 | 5.17 | 4.79 | -0.03 | 0.56 | 0.66 | 0.50 | 0.22 | 2.256 | 0.127 | 5.41 | 15.0 |
| 4.3 | 5.63 | 5.23 | 5.10 | -0.12 | 0.63 | 0.82 | 0.49 | 0.06 | 2.311 | 0.140 | 6.12 | 15.8 |
| 4.4 | 5.76 | 5.27 | 5.15 | -0.17 | 1.33 | 1.18 | 1.07 | 0.04 | 2.337 | 0.255 | 11.38 | 16.5 |
| 4.5 | 5.27 | 5.08 | 4.68 | -0.24 | 1.75 | 1.42 | 1.25 | -0.23 | 2.262 | 0.325 | 14.84 | 15.8 |
| 4.6 | 4.68 | 4.82 | 4.37 | 0.12 | 1.55 | 1.71 | 1.09 | -0.41 | 2.175 | 0.333 | 15.53 | 14.7 |
| 4.7 | 4.74 | 4.21 | 4.24 | 0.36 | 1.17 | 1.69 | 0.78 | -0.17 | 2.116 | 0.287 | 13.68 | 13.6 |
| 4.8 | 4.95 | 3.99 | 4.46 | 0.34 | 1.12 | 0.96 | 0.39 | 0.05 | 2.123 | 0.193 | 9.41 | 13.3 |
| 4.9 | 5.05 | 4.66 | 5.00 | 0.21 | 1.26 | 0.71 | 0.43 | 0.22 | 2.222 | 0.180 | 8.95 | 14.7 |
| 5.0 | 5.08 | 4.88 | 5.23 | -0.06 | 1.44 | 1.30 | 0.99 | 0.06 | 2.267 | 0.274 | 13.88 | 15.7 |
| 5.1 | 4.89 | 4.42 | 4.82 | 0.31 | 1.55 | 1.43 | 1.28 | -0.20 | 2.194 | 0.324 | 16.75 | 14.9 |
| 5.2 | 4.86 | 4.31 | 4.59 | 0.47 | 1.52 | 1.24 | 1.21 | 0.33 | 2.163 | 0.306 | 16.11 | 14.3 |
| 5.3 | 4.77 | 4.23 | 4.39 | 0.04 | 1.64 | 1.02 | 0.89 | 0.45 | 2.131 | 0.278 | 14.94 | 13.8 |
| 5.4 | 4.43 | 4.57 | 4.76 | -0.10 | 1.49 | 0.80 | 0.54 | 0.21 | 2.153 | 0.219 | 11.98 | 13.9 |
| 5.5 | 4.64 | 4.70 | 5.27 | -0.02 | 1.03 | 1.13 | 0.78 | 0.05 | 2.217 | 0.221 | 12.33 | 14.7 |
| 5.6 | 5.05 | 4.54 | 5.26 | 0.23 | 1.10 | 1.01 | 1.19 | 0.07 | 2.239 | 0.246 | 13.94 | 15.1 |
| 5.7 | 5.21 | 4.79 | 5.25 | 0.20 | 1.37 | 0.94 | 1.41 | 0.44 | 2.271 | 0.273 | 15.79 | 15.7 |
| 5.8 | 5.15 | 4.91 | 4.92 | -0.13 | 1.50 | 1.10 | 1.66 | 0.43 | 2.257 | 0.315 | 18.50 | 15.8 |
| 5.9 | 5.27 | 4.94 | 4.78 | -0.21 | 1.54 | 1.18 | 1.36 | 0.25 | 2.255 | 0.302 | 18.05 | 15.6 |
| 6.0 | 5.39 | 5.08 | 5.04 | -0.13 | 1.81 | 1.26 | 1.35 | 0.12 | 2.296 | 0.321 | 19.52 | 16.3 |
| 6.1 | 5.24 | 5.11 | 5.05 | -0.04 | 2.15 | 1.54 | 1.59 | 0.23 | 2.298 | 0.383 | 23.70 | 16.6 |
| 6.2 | 4.92 | 4.91 | 4.96 | -0.12 | 2.20 | 1.69 | 1.60 | 0.26 | 2.257 | 0.405 | 25.48 | 16.2 |
| 6.3 | 4.78 | 4.75 | 5.04 | -0.20 | 2.07 | 1.60 | 1.67 | 0.31 | 2.240 | 0.398 | 25.40 | 16.0 |
| 6.4 | 4.75 | 4.77 | 4.95 | -0.34 | 1.96 | 1.44 | 1.81 | 0.23 | 2.230 | 0.389 | 25.20 | 15.8 |
| 6.5 | 4.82 | 5.02 | 4.89 | -0.39 | 1.75 | 1.34 | 1.76 | 0.11 | 2.245 | 0.360 | 23.73 | 15.8 |
| 6.6 | 5.25 | 5.31 | 4.89 | -0.39 | 1.76 | 1.48 | 1.78 | -0.07 | 2.298 | 0.363 | 24.30 | 16.5 |
| 6.7 | 5.40 | 5.52 | 4.96 | -0.17 | 2.16 | 1.87 | 1.68 | -0.16 | 2.337 | 0.408 | 27.71 | 17.3 |
| 6.8 | 5.32 | 5.33 | 5.20 | -0.06 | 2.48 | 2.33 | 1.83 | -0.03 | 2.346 | 0.472 | 32.52 | 17.8 |
| 6.9 | 5.05 | 4.91 | 5.15 | -0.10 | 2.75 | 2.45 | 2.06 | 0.07 | 2.305 | 0.525 | 36.70 | 17.7 |
| 7.0 | 4.69 | 4.69 | 5.10 | -0.19 | 2.69 | 2.24 | 2.19 | 0.07 | 2.259 | 0.525 | 37.25 | 17.1 |
| 7.1 | 4.60 | 4.70 | 5.00 | -0.18 | 2.42 | 2.08 | 2.19 | -0.02 | 2.239 | 0.498 | 35.81 | 16.6 |
| 7.2 | 4.77 | 4.87 | 5.10 | -0.12 | 2.29 | 1.95 | 2.23 | 0.08 | 2.268 | 0.476 | 34.70 | 16.8 |
| 7.3 | 4.90 | 5.09 | 5.12 | -0.28 | 2.34 | 2.06 | 2.40 | 0.12 | 2.298 | 0.494 | 36.54 | 17.4 |
| 7.4 | 4.98 | 5.17 | 5.05 | -0.36 | 2.38 | 2.32 | 2.55 | -0.02 | 2.311 | 0.523 | 39.23 | 17.7 |
| 7.5 | 5.18 | 4.95 | 4.93 | -0.30 | 2.54 | 2.55 | 2.65 | -0.13 | 2.309 | 0.559 | 42.52 | 18.0 |
| 7.6 | 5.03 | 4.73 | 4.75 | -0.27 | 2.88 | 2.29 | 2.65 | -0.16 | 2.272 | 0.574 | 44.19 | 17.6 |
| 7.7 | 4.78 | 5.08 | 4.71 | -0.23 | 2.66 | 2.06 | 2.41 | -0.21 | 2.266 | 0.525 | 40.99 | 17.2 |
| 7.8 | 5.17 | 5.42 | 5.08 | -0.17 | 2.48 | 2.28 | 2.34 | -0.25 | 2.340 | 0.506 | 40.00 | 18.0 |
| 7.9 | 5.44 | 5.59 | 5.26 | -0.06 | 2.95 | 2.63 | 2.67 | -0.24 | 2.400 | 0.573 | 45.91 | 19.3 |
| 8.0 | 5.22 | 5.51 | 5.22 | -0.04 | 3.29 | 3.05 | 2.92 | -0.15 | 2.395 | 0.644 | 52.23 | 19.8 |
| 8.1 | 4.96 | 5.24 | 5.14 | -0.06 | 3.33 | 3.16 | 3.07 | -0.13 | 2.360 | 0.675 | 55.41 | 19.6 |
| 8.2 | 5.01 | 5.26 | 5.11 | -0.11 | 3.12 | 3.11 | 3.24 | -0.11 | 2.360 | 0.669 | 55.57 | 19.6 |
| 8.3 | 5.22 | 5.38 | 4.88 | -0.10 | 3.29 | 3.22 | 3.37 | -0.17 | 2.375 | 0.693 | 58.33 | 20.0 |
| 8.4 | 5.33 | 5.56 | 4.86 | -0.12 | 3.38 | 3.47 | 3.17 | -0.14 | 2.395 | 0.697 | 59.34 | 20.2 |
| 8.5 | 5.56 | 5.51 | 5.09 | -0.12 | 3.81 | 4.00 | 3.28 | -0.27 | 2.441 | 0.757 | 65.22 | 21.3 |
| 8.6 | 5.26 | 5.11 | 5.16 | 0.05 | 4.29 | 4.28 | 3.46 | -0.23 | 2.422 | 0.828 | 72.17 | 21.9 |
| 8.7 | 5.00 | 4.86 | 5.28 | -0.05 | 4.30 | 4.22 | 3.73 | -0.08 | 2.402 | 0.850 | 74.99 | 21.9 |
| 8.8 | 4.89 | 4.85 | 5.18 | -0.17 | 4.46 | 4.35 | 4.14 | -0.23 | 2.404 | 0.897 | 80.04 | 22.4 |
| 8.9 | 4.77 | 4.67 | 4.97 | -0.05 | 4.44 | 4.45 | 4.27 | -0.36 | 2.378 | 0.922 | 83.15 | 22.4 |
| 9.0 | 4.81 | 4.62 | 4.92 | 0.10 | 4.62 | 4.57 | 4.46 | -0.35 | 2.386 | 0.954 | 87.03 | 22.9 |
| 9.1 | 4.66 | 4.41 | 4.77 | 0.19 | 4.74 | 4.69 | 4.67 | -0.24 | 2.366 | 0.993 | 91.58 | 23.2 |
| 9.2 | 4.77 | 4.39 | 4.66 | 0.11 | 4.84 | 4.70 | 4.83 | -0.13 | 2.372 | 1.010 | 94.14 | 23.4 |
| 9.3 | 4.71 | 4.34 | 4.52 | 0.06 | 5.37 | 4.99 | 5.10 | -0.23 | 2.386 | 1.080 | 101.79 | 24.4 |
| 9.4 | 4.25 | 4.09 | 4.31 | 0.14 | 5.58 | 5.19 | 5.28 | -0.24 | 2.348 | 1.138 | 108.47 | 24.9 |
| 9.5 | 4.01 | 3.78 | 4.11 | 0.16 | 5.65 | 5.39 | 5.60 | -0.29 | 2.322 | 1.194 | 114.96 | 25.5 |
| 9.6 | 3.76 | 3.44 | 3.54 | 0.34 | 5.66 | 5.31 | 5.80 | -0.27 | 2.260 | 1.237 | 120.36 | 25.7 |
| 9.7 | 3.59 | 3.25 | 3.13 | 0.36 | 5.70 | 5.27 | 5.56 | -0.15 | 2.209 | 1.248 | 122.67 | 25.5 |
| 9.8 | 3.51 | 3.15 | 3.11 | 0.47 | 5.64 | 5.17 | 5.42 | -0.15 | 2.188 | 1.236 | 122.80 | 25.2 |
| 9.9 | 3.64 | 3.13 | 2.99 | 0.61 | 5.89 | 5.25 | 5.60 | 0.15 | 2.204 | 1.266 | 127.03 | 25.8 |
| 10.0 | 3.36 | 2.93 | 2.70 | 0.37 | 6.34 | 5.40 | 5.67 | 0.40 | 2.183 | 1.329 | 134.74 | 26.6 |
| 10.1 | 2.97 | 2.68 | 2.43 | 0.17 | 6.51 | 5.43 | 5.67 | 0.36 | 2.140 | 1.372 | 140.47 | 27.1 |
| 10.2 | 2.65 | 2.44 | 2.08 | 0.13 | 6.65 | 5.41 | 5.68 | 0.35 | 2.094 | 1.412 | 145.95 | 27.5 |
| 10.3 | 2.24 | 2.29 | 1.77 | 0.04 | 7.03 | 5.31 | 5.46 | 0.40 | 2.048 | 1.448 | 151.18 | 27.9 |
| 10.4 | 1.28 | 2.20 | 1.68 | -0.12 | 6.94 | 5.27 | 5.20 | 0.39 | 1.971 | 1.472 | 155.13 | 28.1 |
| 10.5 | 1.03 | 2.14 | 1.70 | -0.19 | 6.44 | 5.36 | 5.20 | 0.27 | 1.939 | 1.461 | 155.53 | 28.0 |
| 10.6 | 0.73 | 1.82 | 1.41 | -0.18 | 6.44 | 5.48 | 5.22 | 0.28 | 1.895 | 1.508 | 162.02 | 28.8 |
| 10.7 | 0.28 | 1.54 | 1.26 | -0.36 | 6.11 | 5.27 | 4.96 | 0.30 | 1.812 | 1.503 | 162.96 | 28.7 |
| 10.8 | 0.05 | 1.52 | 1.25 | -0.50 | 5.73 | 5.10 | 4.83 | 0.10 | 1.767 | 1.477 | 161.67 | 28.4 |
| 10.9 | 0.04 | 1.58 | 1.40 | -0.50 | 5.38 | 5.20 | 4.74 | -0.07 | 1.763 | 1.449 | 160.06 | 27.9 |
| 11.0 | 0.01 | 1.36 | 1.42 | -0.52 | 5.37 | 5.41 | 5.14 | -0.27 | 1.777 | 1.493 | 166.45 | 28.9 |
| 11.1 | -0.35 | 0.94 | 0.90 | -0.32 | 5.20 | 5.55 | 5.37 | -0.54 | 1.717 | 1.565 | 176.04 | 30.5 |
| 11.2 | -0.40 | 0.43 | 0.36 | -0.05 | 4.85 | 5.31 | 5.17 | -0.48 | 1.619 | 1.578 | 179.17 | 30.8 |
| 11.3 | -0.46 | 0.21 | 0.14 | -0.04 | 4.79 | 4.96 | 4.80 | -0.48 | 1.551 | 1.563 | 179.05 | 30.7 |
| 11.4 | -0.88 | 0.12 | -0.06 | 0.32 | 4.64 | 4.74 | 4.65 | -0.58 | 1.485 | 1.575 | 181.95 | 31.3 |
| 11.5 | -1.05 | -0.13 | -0.37 | 0.46 | 3.96 | 4.47 | 4.26 | -0.13 | 1.369 | 1.546 | 180.19 | 31.8 |
| 11.6 | -0.76 | -0.13 | -0.34 | 0.23 | 3.55 | 4.01 | 3.74 | -0.02 | 1.301 | 1.449 | 170.34 | 29.8 |
| 11.7 | -0.55 | 0.11 | -0.11 | 0.21 | 3.46 | 3.75 | 3.44 | -0.08 | 1.298 | 1.368 | 162.19 | 27.5 |
| 11.8 | -0.58 | 0.29 | 0.03 | 0.25 | 3.37 | 3.83 | 3.37 | -0.02 | 1.311 | 1.343 | 160.62 | 26.9 |
| 11.9 | -0.48 | 0.16 | 0.12 | 0.23 | 3.10 | 3.81 | 3.21 | 0.08 | 1.286 | 1.312 | 158.26 | 26.3 |
| 12.0 | -0.33 | 0.17 | 0.31 | 0.09 | 3.04 | 3.64 | 3.16 | 0.13 | 1.290 | 1.271 | 154.58 | 25.0 |
| 12.1 | -0.29 | 0.20 | 0.40 | 0.04 | 2.93 | 3.66 | 3.29 | 0.04 | 1.303 | 1.263 | 154.85 | 24.7 |
| 12.2 | -0.15 | 0.12 | 0.23 | 0.04 | 2.84 | 3.58 | 3.31 | 0.01 | 1.286 | 1.260 | 155.77 | 24.6 |
| 12.3 | -0.08 | 0.11 | 0.19 | 0.08 | 2.82 | 3.49 | 3.14 | -0.05 | 1.270 | 1.241 | 154.71 | 24.1 |
| 12.4 | -0.05 | 0.07 | 0.24 | 0.15 | 2.82 | 3.44 | 3.08 | 0.03 | 1.266 | 1.231 | 154.69 | 23.9 |
| 12.5 | -0.08 | 0.06 | 0.22 | 0.06 | 2.72 | 3.32 | 3.03 | 0.11 | 1.243 | 1.216 | 154.09 | 23.7 |
| 12.6 | 0.02 | 0.06 | 0.23 | -0.01 | 2.62 | 3.28 | 2.96 | 0.03 | 1.238 | 1.194 | 152.48 | 23.1 |
| 12.7 | 0.11 | 0.06 | 0.23 | 0.04 | 2.58 | 3.21 | 2.93 | -0.02 | 1.234 | 1.178 | 151.62 | 22.6 |
| 12.8 | 0.22 | 0.01 | 0.18 | 0.08 | 2.61 | 3.22 | 2.84 | 0.02 | 1.231 | 1.175 | 152.37 | 22.5 |
| 13.0 | 0.25 | -0.07 | 0.33 | 0.01 | 2.68 | 3.01 | 2.71 | 0.02 | 1.220 | 1.147 | 151.17 | 21.8 |
| 13.5 | -0.01 | -0.24 | 0.23 | 0.10 | 2.62 | 2.65 | 2.73 | 0.09 | 1.153 | 1.156 | 158.23 | 22.9 |
| 14.0 | -0.08 | 0.05 | 0.13 | 0.06 | 2.35 | 2.17 | 2.34 | 0.06 | 1.077 | 1.061 | 150.62 | 20.9 |
| 14.5 | 0.01 | 0.18 | 0.29 | -0.02 | 1.86 | 2.12 | 2.14 | 0.09 | 1.051 | 0.970 | 142.58 | 18.4 |
| 15.0 | 0.18 | 0.10 | 0.17 | -0.07 | 1.70 | 1.92 | 1.98 | 0.02 | 1.006 | 0.927 | 140.95 | 17.6 |
| 15.5 | 0.22 | 0.31 | 0.45 | -0.01 | 1.72 | 1.89 | 1.92 | 0.05 | 1.048 | 0.879 | 138.10 | 15.7 |
| 16.0 | 0.34 | 0.39 | 0.49 | 0.01 | 1.68 | 1.82 | 2.04 | 0.02 | 1.071 | 0.862 | 139.74 | 14.9 |
| 16.5 | 0.39 | 0.37 | 0.38 | -0.02 | 1.41 | 1.68 | 1.88 | -0.03 | 1.020 | 0.813 | 135.96 | 13.9 |
| 17.0 | 0.66 | 0.41 | 0.35 | -0.06 | 1.54 | 1.69 | 1.71 | -0.02 | 1.045 | 0.788 | 135.75 | 13.0 |
| 17.5 | 0.49 | 0.53 | 0.28 | 0.05 | 1.79 | 1.80 | 1.67 | -0.05 | 1.059 | 0.829 | 147.06 | 14.1 |
| 18.0 | 0.46 | 0.37 | 0.35 | 0.02 | 1.76 | 1.90 | 1.73 | 0.01 | 1.055 | 0.850 | 155.03 | 14.7 |
| 18.5 | 0.28 | 0.16 | 0.29 | 0.05 | 1.76 | 1.81 | 1.64 | 0.00 | 1.000 | 0.869 | 163.01 | 15.9 |
| 19.0 | 0.26 | 0.09 | 0.28 | 0.05 | 1.58 | 1.60 | 1.44 | -0.01 | 0.939 | 0.819 | 157.80 | 15.3 |
| 19.5 | 0.17 | 0.06 | 0.26 | 0.01 | 1.73 | 1.59 | 1.50 | 0.08 | 0.943 | 0.851 | 168.25 | 16.2 |
| 20.0 | 0.10 | 0.08 | 0.20 | -0.04 | 1.48 | 1.43 | 1.52 | 0.03 | 0.897 | 0.822 | 166.70 | 16.1 |
| 20.5 | 0.07 | 0.05 | 0.07 | 0.00 | 1.42 | 1.35 | 1.44 | -0.02 | 0.856 | 0.819 | 170.25 | 16.8 |
| 21.0 | 0.12 | 0.13 | 0.09 | 0.05 | 1.30 | 1.23 | 1.43 | -0.03 | 0.847 | 0.777 | 165.48 | 15.6 |
| 21.5 | 0.03 | -0.01 | -0.01 | 0.04 | 1.20 | 1.16 | 1.21 | -0.04 | 0.772 | 0.770 | 167.87 | 17.3 |
| 22.0 | -0.02 | -0.06 | 0.00 | 0.06 | 1.09 | 1.10 | 1.05 | 0.03 | 0.725 | 0.743 | 165.58 | 17.8 |
| 22.5 | 0.01 | -0.03 | 0.01 | 0.02 | 0.96 | 0.91 | 0.94 | 0.07 | 0.684 | 0.686 | 156.38 | 17.3 |
| 23.0 | 0.10 | 0.06 | 0.07 | 0.02 | 0.86 | 0.83 | 0.88 | 0.07 | 0.684 | 0.626 | 145.82 | 15.3 |

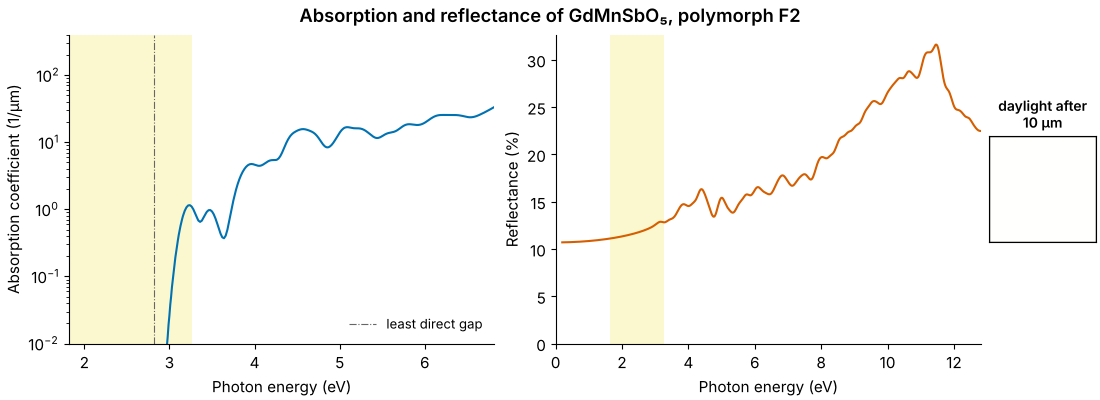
The absorption coefficient of the mean permittivity (left), and the reflectance face on as a mean over polarisations, smoothed by 0.05 eV (middle), moved up by 1.00 eV to HSE06's gap. Yellow marks the visible range. The square is the colour of daylight after 10 µm of the crystal, with no loss to reflection.

Daylight that has passed 10 µm of the crystal has the CIELAB coordinates L* 100, a* -1, b* 1, which is colourless. With no shift it has L* 42, a* 79, b* 52, which is red. Daylight and the eye are the CIE's standards, D65 and the observer of 1931. Excitons, which are left out, absorb below the gap, and so could colour it.

These are the most prominent peaks of the mean ε₂ between bands below 13 eV, after smoothing by 0.1 eV. The shares are those of the transitions within 0.25 eV of each, by the shells on which they start and end.

| Energy (eV) | ε₂ | Largest shares |
| --- | --- | --- |
| 4.56 | 1.37 | Mn d → O p 24%, Mn d → Sb s 20% and O p → O p 14% |
| 5.14 | 1.31 | O p → O p 23%, O p → Sb s 20% and Mn d → O p 13% |
| 10.22 | 5.89 | O p → Gd d 18%, O p → Mn d 15% and O p → Gd f 12% |

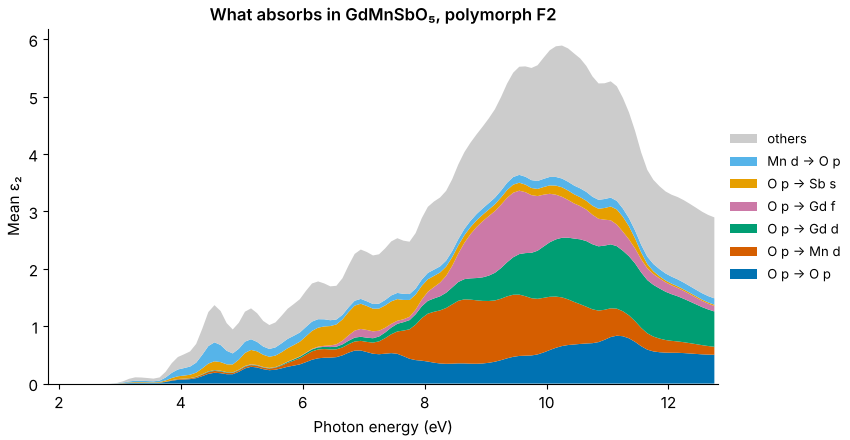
The mean ε₂, moved up by 1.00 eV to HSE06's gap, smoothed by 0.1 eV and split by the shells on which its transitions start and end. The shares are those at the coarser mesh's points, by the states' weights in the atoms' spheres.

#### Energy loss and films

A fast electron loses energy in proportion to −Im(1/ε), which peaks at a plasmon, where ε₁ passes through zero. A peak at which ε₁ stays far from zero comes from transitions between bands, and the main plasmon can lie above the range shown. Local fields, which are left out, move such peaks, and transitions above 30 eV count here only by their static part. The curve is highest near the end of its range, and isn't reliable there, since local fields can damp such a rise strongly and the calculated bands are running out.

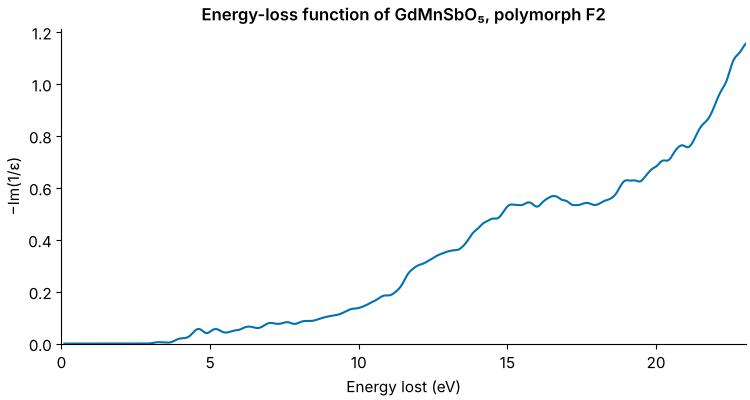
The loss function of the mean permittivity, as fast electrons would see it at small angles, moved up by 1.00 eV to HSE06's gap, smoothed by 0.1 eV.

A free-standing film of thickness d passes the share |(1 − r²) e^(iδ) / (1 − r² e^(2iδ))|² of the light, with r = (√ε − 1)/(√ε + 1) and δ = 2π √ε d/λ. The table gives it in %, for the mean permittivity.

| Wavelength (nm) | 50 nm | 200 nm | 1000 nm |
| --- | --- | --- | --- |
| 193 | 21.4 | 0.5 | 0.0 |
| 248 | 42.2 | 4.5 | 0.0 |
| 355 | 59.3 | 52.0 | 32.2 |
| 405 | 59.7 | 91.9 | 54.1 |
| 486 | 63.6 | 70.3 | 63.3 |
| 589 | 68.9 | 67.0 | 90.4 |
| 656 | 72.2 | 80.5 | 92.0 |
| 1064 | 85.6 | 78.1 | 76.6 |
| 1550 | 92.4 | 64.9 | 65.5 |
| 2500 | 96.9 | 72.6 | 66.4 |

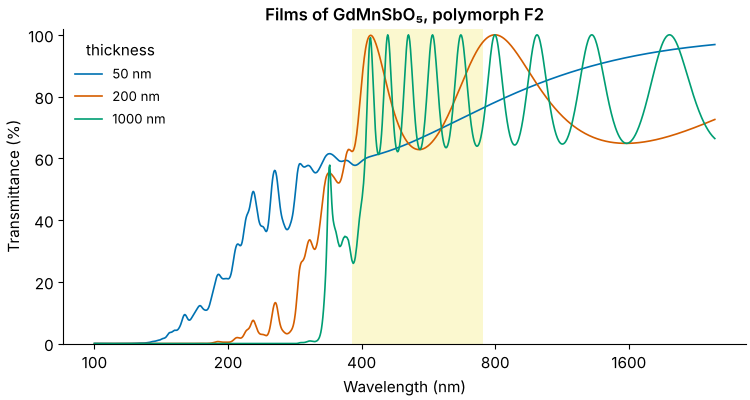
The transmittance of free-standing films of fine grains, with their interference fringes, moved up by 1.00 eV to HSE06's gap. Yellow marks the visible range.

#### Refractive index

Under the gap the principal indices are the roots of the tensor's eigenvalues, and the birefringence is the greatest less the least. The lattice's part, which lowers the index in the infrared, is left out.

| Wavelength (nm) | Least | Middle | Greatest | Mean | Birefringence |
| --- | --- | --- | --- | --- | --- |
| 486 | 2.021 | 2.044 | 2.080 | 2.048 | 0.059 |
| 589 | 1.995 | 2.015 | 2.050 | 2.020 | 0.055 |
| 656 | 1.986 | 2.005 | 2.039 | 2.010 | 0.053 |
| 1064 | 1.963 | 1.980 | 2.013 | 1.985 | 0.050 |
| 1550 | 1.957 | 1.973 | 2.005 | 1.978 | 0.049 |
| 2500 | 1.953 | 1.969 | 2.001 | 1.974 | 0.048 |
| 5000 | 1.951 | 1.967 | 1.999 | 1.973 | 0.048 |

The Abbe number is (n₅₈₉ − 1)/(n₄₈₆ − n₆₅₆) = 1.0200/0.03860 = 26. Infrared phonons and excitons, which are missing, would both lower it.

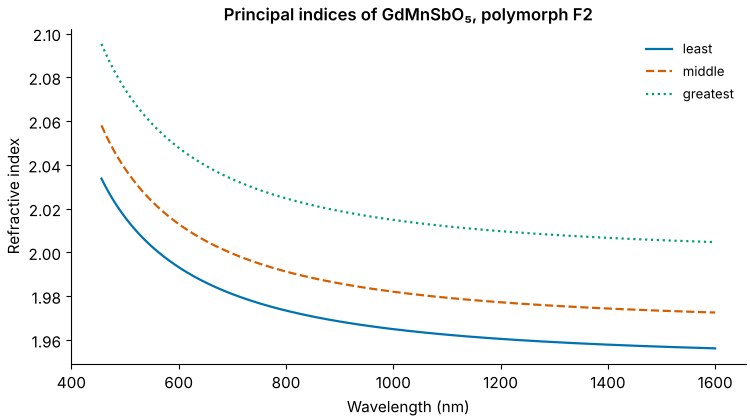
The three principal refractive indices where the crystal doesn't absorb by direct transitions, moved up by 1.00 eV to HSE06's gap. The lattice's part is left out.

Up to 2.11 eV the mean permittivity fits Sellmeier's form n² = 2.6047 + 1.2845 λ²/(λ² − 0.04505), with λ in µm, and misses by 5.4e-05 as a root mean square. From it come the group index, n − λ dn/dλ, and the dispersion of the group velocity, λ³/(2πc²) d²n/dλ². The lattice's part, which turns the dispersion negative in the infrared, is left out.

| Wavelength (nm) | Index | Group index | Dispersion (fs²/mm) |
| --- | --- | --- | --- |
| 589 | 2.020 | 2.129 | 403 |
| 656 | 2.010 | 2.093 | 332 |
| 1064 | 1.986 | 2.013 | 166 |
| 1550 | 1.978 | 1.991 | 107 |
| 2500 | 1.974 | 1.979 | 64 |

#### As a solar absorber

A film of thickness d with a mirror behind it absorbs the share 1 − exp(−2αd) of each energy in the standard spectrum AM1.5G (ASTM G173, 1000 W/m²), which gives its short-circuit current J. Its dark current is taken as the emission of a perfect absorber with its gap of 2.8097 eV, without spin–orbit coupling, at 300 K: J₀ = 2πq (kT)³ (x² + 2x + 2) exp(−x)/(h³c²) = 2.07e-41 mA/cm², with q the electron's charge and x the gap over kT. So a weak edge lowers the current, and isn't allowed to raise the open-circuit voltage, V = kT ln(J/J₀ + 1)/q. The efficiency is the greatest power on the diode's curve, J × V × the fill factor, over the sunlight's. All the sunlight above the gap would give 3.0 mA/cm² and 7.0%, which is Shockley and Queisser's limit. Defects, reflection and transport are left out.

| Thickness (nm) | J (mA/cm²) | Share of the light above the gap (%) | V (V) | Fill factor | Efficiency (%) |
| --- | --- | --- | --- | --- | --- |
| 50 | 0.13 | 4 | 2.370 | 0.940 | 0.3 |
| 100 | 0.25 | 8 | 2.386 | 0.941 | 0.6 |
| 200 | 0.44 | 15 | 2.401 | 0.941 | 1.0 |
| 500 | 0.84 | 28 | 2.417 | 0.941 | 1.9 |
| 1000 | 1.19 | 39 | 2.426 | 0.941 | 2.7 |
| 2000 | 1.49 | 49 | 2.432 | 0.942 | 3.4 |
| 5000 | 1.72 | 57 | 2.436 | 0.942 | 3.9 |

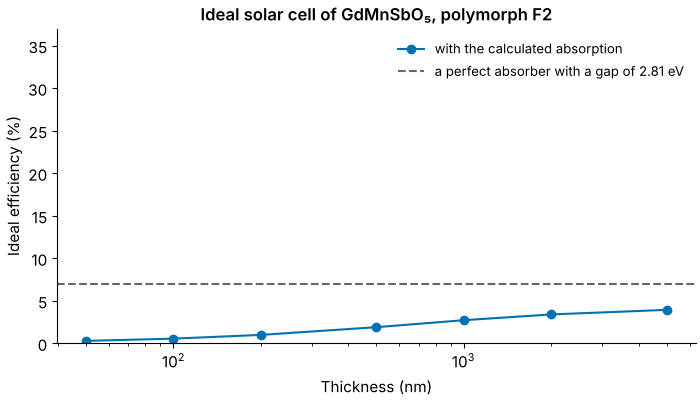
An ideal solar cell's efficiency against the film's thickness, with two passes of the light and a perfect absorber's dark current.

#### Error bars

Each value was found again from the coarser mesh's spectrum, and with the gap raised by its own error bar. Its error bar is the root of the sum of the two changes' squares. That covers the sampling of the Brillouin zone alone. The last column has each value with r²SCAN+rVV10+U's own gap, and so shows how much it hangs on the functional. Neither covers excitons, local fields or the lattice's motion.

|  | Finer mesh | Coarser mesh | Gap raised by its error bar | ± | With no shift |
| --- | --- | --- | --- | --- | --- |
| Mean electronic permittivity after the shift | 3.889 | 3.893 | 3.885 | 0.006 | 4.234 |
| Least principal permittivity | 3.806 | 3.818 | 3.802 | 0.013 | 4.127 |
| Greatest principal permittivity | 3.994 | 3.993 | 3.990 | 0.004 | 4.361 |
| Mean index at 589 nm | 2.0200 | 2.0210 | 2.0187 | 0.0017 | – |
| Birefringence at 589 nm without local fields | 0.0549 | 0.0526 | 0.0547 | 0.0023 | – |
| Abbe number | 26.4 | 26.6 | 26.6 | 0.2 | – |
| Energy at which absorption first reaches 1 per µm (eV) | 3.188 | 3.164 | 3.200 | 0.026 | 2.750 |
| Absorption 0.5 eV above the least direct gap (1/µm) | 0.77 | 1.26 | 0.78 | 0.49 | 0.53 |
| Absorption 1 eV above the least direct gap (1/µm) | 2.75 | 0.01 | 2.76 | 2.74 | 2.00 |
| Ideal solar efficiency of a 500 nm film (%) | 1.91 | 1.70 | 1.84 | 0.21 | 9.81 |
| Ideal solar efficiency of a 2 µm film (%) | 3.40 | 2.97 | 3.29 | 0.44 | 16.39 |
| Solar limit of a perfect absorber with the same gap (%) | 6.98 | 6.98 | 6.78 | 0.19 | 27.02 |
| Reflectance at 589 nm (%) | 11.41 | 11.42 | 11.39 | 0.02 | 13.53 |

The error bar of HSE06's gaps is the 0.0132 eV between its two meshes, and covers the mesh alone.

#### Limits

The filling of the f shell comes from one start, and other fillings weren't searched here.

The shift rests on HSE06. Another hybrid can give another gap, which the error bars don't cover.

Local fields differ between the axes, so they can change the birefringence by far more than its error bar here. A self-consistent response to a field includes them, and this spectrum doesn't.

Gaussians at a few k-points give the absorption just above the edge as separate bumps, and what they spill under the least direct gap is cut from ε₂ but kept in ε₁. So the onset and any thin film's efficiency are rough.

Transitions within an open shell (d–d or f–f), which are weak but can set a crystal's colour, aren't described by independent electrons. Nor are the multiplets and the pull of a hole left in such a shell, so an edge that starts on one is rough.



Further known sources of error: the limited number of empty bands.

## Carrier masses of GdMnSbO5 (F2)

The bands are VASP's, in r²SCAN, with a Hubbard U where the polymorph has one.

The values are those of state F2-1, which stands for the polymorph.

### The bands

The cell, in Å, is the one relaxed in r²SCAN+rVV10, with 32 atoms. Tensors below are in its Cartesian frame, directions in square brackets are the nearest short multiples of its vectors, within 8°, and k-points are fractions of its reciprocal vectors.

```
    5.4022     0.0000    -0.0006
    0.0000     5.6791     0.0000
    0.3053     0.0000    12.5847
```

The density was found in r²SCAN+U without spin–orbit coupling, in VASP, with plane waves to 500 eV on a 5×5×2 mesh. rVV10, which serves the forces, is left out. U − J is 1.8 eV on Mn d, as fixed by matching HSE06's moment in this compound; 4.7 eV on Gd f, as fixed by linear response in this compound. The moments were started opposed, as in the lowest of the calculated orders, and the cell ended with 0.0 μB. That state is kept at every temperature.

VASP printed these iterations, with the energy, its change and the residuals:

```
       N       E                     dE             d eps       ncg     rms          rms(c)
DAV:   1     0.837012161850E+04    0.83701E+04   -0.89319E+04 26501   0.114E+04
DAV:   2     0.316936292838E+04   -0.52008E+04   -0.45037E+04 22162   0.233E+03
DAV:   3     0.596349274012E+03   -0.25730E+04   -0.24133E+04 23632   0.839E+02
DAV:   4    -0.241690409345E+03   -0.83804E+03   -0.75995E+03 27983   0.587E+02
DAV:   5    -0.491409788741E+03   -0.24972E+03   -0.22594E+03 28007   0.457E+02
DAV:   6    -0.578223889494E+03   -0.86814E+02   -0.83118E+02 28308   0.274E+02    0.749E+02
DAV:   7    -0.508471306586E+03    0.69753E+02   -0.41056E+02 27808   0.214E+02    0.167E+02
DAV:   8    -0.517662307451E+03   -0.91910E+01   -0.12209E+02 28368   0.133E+02    0.145E+02
DAV:   9    -0.519378376107E+03   -0.17161E+01   -0.84734E+01 28368   0.104E+02    0.313E+01
DAV:  10    -0.523549647374E+03   -0.41713E+01   -0.44971E+01 28358   0.633E+01    0.393E+01
DAV:  11    -0.524875513242E+03   -0.13259E+01   -0.12855E+01 28352   0.409E+01    0.600E+01
DAV:  12    -0.525337935812E+03   -0.46242E+00   -0.49219E+00 28358   0.220E+01    0.968E+01
DAV:  13    -0.525532195303E+03   -0.19426E+00   -0.21812E+00 28368   0.149E+01    0.103E+02
DAV:  14    -0.525421350430E+03    0.11084E+00   -0.11515E+00 27768   0.122E+01    0.953E+01
DAV:  15    -0.527871261528E+03   -0.24499E+01   -0.60653E+00 25184   0.458E+01    0.214E+02
DAV:  16    -0.536104977191E+03   -0.82337E+01   -0.25074E+01 27992   0.457E+01    0.368E+02
DAV:  17    -0.534407921921E+03    0.16971E+01   -0.78421E+00 27288   0.349E+01    0.316E+02
DAV:  18    -0.532095999963E+03    0.23119E+01   -0.12188E+00 28276   0.127E+01    0.286E+02
DAV:  19    -0.527449240637E+03    0.46468E+01   -0.45474E+00 25544   0.252E+01    0.174E+02
DAV:  20    -0.526162553667E+03    0.12867E+01   -0.56446E+00 28070   0.217E+01    0.922E+01
DAV:  21    -0.525661366094E+03    0.50119E+00   -0.28007E+00 26120   0.202E+01    0.192E+01
DAV:  22    -0.525853431406E+03   -0.19207E+00   -0.29299E+00 27808   0.137E+01    0.245E+01
DAV:  23    -0.525933791433E+03   -0.80360E-01   -0.90002E-01 27992   0.967E+00    0.254E+01
DAV:  24    -0.525959696616E+03   -0.25905E-01   -0.26138E-01 28304   0.448E+00    0.303E+01
DAV:  25    -0.525973434104E+03   -0.13737E-01   -0.11066E-01 27904   0.332E+00    0.316E+01
DAV:  26    -0.526039333085E+03   -0.65899E-01   -0.13823E-01 27936   0.422E+00    0.433E+01
DAV:  27    -0.526047161166E+03   -0.78281E-02   -0.10679E-01 28328   0.310E+00    0.452E+01
DAV:  28    -0.525991972221E+03    0.55189E-01   -0.38471E-02 27296   0.333E+00    0.334E+01
DAV:  29    -0.525929960688E+03    0.62012E-01   -0.28860E-01 25808   0.877E+00    0.924E+00
DAV:  30    -0.525951059965E+03   -0.21099E-01   -0.15484E-01 27592   0.440E+00    0.120E+01
DAV:  31    -0.526029226688E+03   -0.78167E-01   -0.16202E-01 27040   0.510E+00    0.326E+01
DAV:  32    -0.526081879975E+03   -0.52653E-01   -0.17468E-01 28352   0.310E+00    0.421E+01
DAV:  33    -0.526094041785E+03   -0.12162E-01   -0.48901E-02 28352   0.244E+00    0.448E+01
DAV:  34    -0.526058289824E+03    0.35752E-01   -0.95785E-03 26952   0.152E+00    0.400E+01
DAV:  35    -0.525980751122E+03    0.77539E-01   -0.82308E-02 28280   0.277E+00    0.274E+01
DAV:  36    -0.525959793508E+03    0.20958E-01   -0.10166E-01 28088   0.241E+00    0.169E+01
DAV:  37    -0.525945930214E+03    0.13863E-01   -0.81972E-02 28352   0.272E+00    0.464E+00
DAV:  38    -0.525956152490E+03   -0.10222E-01   -0.11719E-01 28328   0.221E+00    0.611E+00
DAV:  39    -0.525958607417E+03   -0.24549E-02   -0.27082E-02 27536   0.186E+00    0.737E+00
DAV:  40    -0.525956273775E+03    0.23336E-02   -0.68301E-03 25624   0.102E+00    0.579E+00
DAV:  41    -0.525955316594E+03    0.95718E-03   -0.49182E-03 26048   0.544E-01    0.519E+00
DAV:  42    -0.525955526786E+03   -0.21019E-03   -0.25056E-03 25160   0.511E-01    0.501E+00
DAV:  43    -0.525954363339E+03    0.11634E-02   -0.20290E-03 22328   0.545E-01    0.342E+00
DAV:  44    -0.525954083376E+03    0.27996E-03   -0.27116E-03 25584   0.412E-01    0.268E+00
DAV:  45    -0.525954232851E+03   -0.14947E-03   -0.12872E-03 20976   0.349E-01    0.278E+00
DAV:  46    -0.525954338334E+03   -0.10548E-03   -0.72437E-04 14112   0.242E-01    0.293E+00
DAV:  47    -0.525954271928E+03    0.66406E-04   -0.58448E-04 13280   0.244E-01    0.260E+00
DAV:  48    -0.525953912268E+03    0.35966E-03   -0.65518E-04 15192   0.384E-01    0.136E+00
DAV:  49    -0.525953955245E+03   -0.42978E-04   -0.23576E-03 24664   0.269E-01    0.584E-01
DAV:  50    -0.525954005512E+03   -0.50266E-04   -0.65668E-04 16736   0.282E-01    0.535E-01
DAV:  51    -0.525954033409E+03   -0.27897E-04   -0.32017E-04 12880   0.176E-01    0.490E-01
DAV:  52    -0.525954048264E+03   -0.14855E-04   -0.25137E-04 12816   0.150E-01    0.326E-01
DAV:  53    -0.525954063794E+03   -0.15531E-04   -0.23995E-04 13048   0.153E-01    0.583E-02
DAV:  54    -0.525954086445E+03   -0.22650E-04   -0.19463E-04 12792   0.156E-01    0.142E-01
DAV:  55    -0.525954103958E+03   -0.17514E-04   -0.17025E-04 12800   0.156E-01    0.110E-01
DAV:  56    -0.525954117220E+03   -0.13261E-04   -0.13269E-04 12400   0.129E-01    0.774E-02
DAV:  57    -0.525954128010E+03   -0.10790E-04   -0.11264E-04 12264   0.126E-01    0.652E-02
DAV:  58    -0.525954136185E+03   -0.81751E-05   -0.88498E-05 11824   0.111E-01    0.770E-02
DAV:  59    -0.525954143287E+03   -0.71025E-05   -0.73788E-05 11680   0.109E-01    0.892E-02
DAV:  60    -0.525954150034E+03   -0.67469E-05   -0.64332E-05 11552   0.965E-02    0.922E-02
DAV:  61    -0.525954155723E+03   -0.56893E-05   -0.54351E-05 11392   0.988E-02
   1 F= -.52595416E+03 E0= -.52595416E+03  d E =-.188852E-15  mag=    -0.0000
```

Transport needs the bands' slopes within a few kT of each edge, which a uniform mesh smooths over where a valley is narrow. So the levels were found on an 8×8×4 mesh, and its spacing was then halved, up to three times, wherever a band bends sharply near an edge. That gave 129 distinct k-points, 90 of them on the uniform mesh. 8 valence and 4 conduction levels come within 1.2 eV of the edges, and BoltzTraP2 fitted each by a Fourier series that reaches 93 Å in real space. The density, the levels and the fit took 19635 s on 16 CPUs (AMD EPYC).

These are the levels in eV that VASP returned at those k-points, beginning with the nearest to either edge. V1 is the highest valence level and C1 the lowest conduction level.

| k | V3 | V2 | V1 | C1 | C2 | C3 |
| --- | --- | --- | --- | --- | --- | --- |
| (0, 0, 0.5) | 6.1267 | 6.1904 | 6.1904 | 8.4880 | 8.4880 | 8.6031 |
| (0, 0, 0) | 6.1255 | 6.1721 | 6.1721 | 8.0260 | 8.0260 | 9.1122 |
| (0, 0, 0.375) | 6.1265 | 6.1877 | 6.1877 | 8.3375 | 8.3375 | 8.7609 |
| (0.062, 0, 0.5) | 6.1210 | 6.1871 | 6.1871 | 8.5164 | 8.5164 | 8.6382 |
| (0.062, 0, 0.375) | 6.1205 | 6.1870 | 6.1870 | 8.3650 | 8.3650 | 8.7990 |
| (0, 0.062, 0.5) | 6.1137 | 6.1830 | 6.1830 | 8.5145 | 8.5145 | 8.6318 |
| (0.062, 0, −0.375) | 6.1208 | 6.1819 | 6.1819 | 8.3839 | 8.3839 | 8.7750 |
| (0.062, 0, 0.25) | 6.1198 | 6.1818 | 6.1818 | 8.2100 | 8.2100 | 8.9726 |
| (0, 0, 0.25) | 6.1261 | 6.1811 | 6.1811 | 8.1745 | 8.1745 | 8.9414 |
| (0, 0.062, 0.375) | 6.1136 | 6.1799 | 6.1799 | 8.3700 | 8.3700 | 8.7837 |
| (0.062, 0.062, 0.5) | 6.1080 | 6.1796 | 6.1796 | 8.5419 | 8.5419 | 8.6662 |
| (0.062, 0.062, 0.375) | 6.1077 | 6.1794 | 6.1794 | 8.3960 | 8.3960 | 8.8218 |
| (0.125, 0, 0.5) | 6.1047 | 6.1770 | 6.1770 | 8.5972 | 8.5972 | 8.7363 |
| (0.125, 0, 0.25) | 6.1034 | 6.1765 | 6.1765 | 8.3229 | 8.3229 | 9.0405 |
| (0.062, 0, −0.25) | 6.1204 | 6.1747 | 6.1747 | 8.2244 | 8.2244 | 8.9493 |
| (0, 0, 0.125) | 6.1256 | 6.1746 | 6.1746 | 8.0647 | 8.0647 | 9.0675 |
| (0.062, 0, 0.125) | 6.1194 | 6.1746 | 6.1746 | 8.1073 | 8.1073 | 9.0899 |
| (0.062, 0.062, −0.375) | 6.1078 | 6.1740 | 6.1740 | 8.4157 | 8.4157 | 8.7968 |
| (0.062, 0.062, 0.25) | 6.1072 | 6.1736 | 6.1736 | 8.2460 | 8.2460 | 8.9904 |
| (0, 0.062, 0.25) | 6.1132 | 6.1727 | 6.1727 | 8.2120 | 8.2120 | 8.9592 |
| (0.062, 0, 0) | 6.1193 | 6.1698 | 6.1698 | 8.0739 | 8.0739 | 9.1249 |
| (0.062, 0, −0.125) | 6.1197 | 6.1698 | 6.1698 | 8.1151 | 8.1151 | 9.0743 |
| (0.125, 0, 0.125) | 6.1028 | 6.1693 | 6.1693 | 8.2340 | 8.2340 | 9.1397 |
| (0.062, 0.062, −0.25) | 6.1073 | 6.1661 | 6.1661 | 8.2610 | 8.2610 | 8.9662 |
| (0.062, 0.062, 0.125) | 6.1067 | 6.1658 | 6.1658 | 8.1469 | 8.1469 | 9.1043 |
| (0, 0.062, 0.125) | 6.1128 | 6.1656 | 6.1656 | 8.1058 | 8.1058 | 9.0821 |
| (0.125, 0, −0.25) | 6.1042 | 6.1628 | 6.1628 | 8.3516 | 8.3516 | 8.9923 |
| (0, 0.062, 0) | 6.1127 | 6.1627 | 6.1627 | 8.0684 | 8.0684 | 9.1255 |
| (0.125, 0, 0) | 6.1028 | 6.1624 | 6.1624 | 8.2081 | 8.2081 | 9.1610 |
| (0, 0.125, 0.5) | 6.0765 | 6.1614 | 6.1614 | 8.5904 | 8.5904 | 8.7128 |
| (0.125, 0.062, 0.125) | 6.0904 | 6.1609 | 6.1609 | 8.2697 | 8.2697 | 9.1530 |
| (0.062, 0.062, −0.125) | 6.1068 | 6.1606 | 6.1606 | 8.1550 | 8.1550 | 9.0882 |
| (0.062, 0.062, 0) | 6.1066 | 6.1604 | 6.1604 | 8.1148 | 8.1148 | 9.1378 |
| (0.125, 0, −0.125) | 6.1034 | 6.1598 | 6.1598 | 8.2494 | 8.2494 | 9.1078 |
| (0.188, 0, 0.125) | 6.0799 | 6.1582 | 6.1582 | 8.4216 | 8.4216 | 9.2101 |
| (0.125, 0.062, 0) | 6.0902 | 6.1536 | 6.1536 | 8.2451 | 8.2451 | 9.1727 |
| (0.125, 0.062, −0.125) | 6.0906 | 6.1508 | 6.1508 | 8.2857 | 8.2857 | 9.1203 |
| (0.188, 0.062, 0.125) | 6.0680 | 6.1505 | 6.1505 | 8.4520 | 8.4520 | 9.2216 |
| (0.188, 0, 0) | 6.0801 | 6.1499 | 6.1499 | 8.4048 | 8.4048 | 9.2151 |
| (0, 0.125, 0.25) | 6.0764 | 6.1486 | 6.1486 | 8.3181 | 8.3181 | 9.0099 |
| (0.125, 0.125, 0.5) | 6.0558 | 6.1484 | 6.1484 | 8.6875 | 8.6875 | 8.8364 |
| (0.125, 0.125, 0.25) | 6.0553 | 6.1471 | 6.1471 | 8.4473 | 8.4473 | 9.1053 |
| (0.25, 0, 0.25) | 6.0557 | 6.1465 | 6.1465 | 8.6904 | 8.6904 | 9.2489 |
| (0.188, 0.062, 0) | 6.0679 | 6.1417 | 6.1417 | 8.4365 | 8.4365 | 9.2249 |
| (0.062, 0.125, 0.125) | 6.0705 | 6.1408 | 6.1408 | 8.2584 | 8.2584 | 9.1447 |
| (0, 0.125, 0.125) | 6.0764 | 6.1395 | 6.1395 | 8.2215 | 8.2215 | 9.1231 |
| (0.25, 0, 0.5) | 6.0569 | 6.1377 | 6.1377 | 8.8634 | 8.8634 | 9.0488 |
| (0, 0.125, 0) | 6.0764 | 6.1357 | 6.1357 | 8.1876 | 8.1876 | 9.1631 |
| (0.062, 0.125, 0) | 6.0703 | 6.1342 | 6.1342 | 8.2300 | 8.2300 | 9.1742 |
| (0.25, 0, 0) | 6.0560 | 6.1324 | 6.1324 | 8.6350 | 8.6350 | 9.2788 |
| (0.125, 0.125, −0.25) | 6.0548 | 6.1305 | 6.1305 | 8.4804 | 8.4804 | 9.0508 |
| (0.125, 0.125, 0) | 6.0543 | 6.1293 | 6.1293 | 8.3496 | 8.3496 | 9.2057 |
| (0.25, 0, −0.25) | 6.0572 | 6.1234 | 6.1234 | 8.7531 | 8.7531 | 9.1414 |
| (0.25, 0.125, 0.25) | 6.0130 | 6.1230 | 6.1230 | 8.7772 | 8.7772 | 9.2955 |
| (0.25, 0.125, 0.5) | 6.0139 | 6.1125 | 6.1125 | 8.9289 | 8.9289 | 9.1226 |
| (0.25, 0.125, 0) | 6.0128 | 6.1075 | 6.1075 | 8.7344 | 8.7344 | 9.3089 |
| (0.062, 0.188, 0.125) | 6.0162 | 6.1042 | 6.1042 | 8.4240 | 8.4240 | 9.2040 |
| (0, 0.188, 0.125) | 6.0219 | 6.1003 | 6.1003 | 8.3932 | 8.3932 | 9.1833 |
| (0.25, 0.125, −0.25) | 6.0139 | 6.0964 | 6.0964 | 8.8464 | 8.8464 | 9.1834 |
| (0.062, 0.188, 0) | 6.0161 | 6.0957 | 6.0957 | 8.4010 | 8.4010 | 9.2274 |
| (0, 0.188, 0) | 6.0223 | 6.0952 | 6.0952 | 8.3642 | 8.3642 | 9.2180 |
| (0.375, 0, 0.25) | 6.0194 | 6.0948 | 6.0948 | 9.0684 | 9.0684 | 9.4451 |
| (0.375, 0, 0) | 6.0220 | 6.0866 | 6.0866 | 9.0819 | 9.0819 | 9.3868 |
| (0, 0.25, 0.5) | 5.9539 | 6.0848 | 6.0848 | 8.8472 | 8.8472 | 8.9748 |
| (0.125, 0.25, 0.5) | 5.9375 | 6.0828 | 6.0828 | 8.9137 | 8.9137 | 9.0737 |
| (0.125, 0.25, 0.25) | 5.9387 | 6.0815 | 6.0815 | 8.7506 | 8.7506 | 9.2560 |
| (0.25, 0.25, 0.25) | 5.9164 | 6.0807 | 6.0807 | 8.9878 | 8.9878 | 9.3887 |
| (0.375, 0, 0.5) | 6.0213 | 6.0807 | 6.0807 | 9.1363 | 9.1363 | 9.3647 |
| (0.375, 0.125, 0.25) | 5.9856 | 6.0797 | 6.0797 | 9.1215 | 9.1215 | 9.4637 |
| (0.375, 0.125, 0) | 5.9867 | 6.0728 | 6.0728 | 9.1403 | 9.1403 | 9.4067 |
| (0.375, 0, −0.25) | 6.0250 | 6.0713 | 6.0713 | 9.1744 | 9.1744 | 9.2885 |
| (0.25, 0.25, 0.5) | 5.9167 | 6.0694 | 6.0694 | 9.0880 | 9.0880 | 9.2878 |
| (0, 0.25, 0.25) | 5.9558 | 6.0678 | 6.0678 | 8.6660 | 8.6660 | 9.1735 |
| (0.25, 0.25, 0) | 5.9171 | 6.0644 | 6.0644 | 8.9734 | 8.9734 | 9.3776 |
| (0.375, 0.125, 0.5) | 5.9885 | 6.0620 | 6.0620 | 9.1797 | 9.1797 | 9.4028 |
| (0.125, 0.25, −0.25) | 5.9378 | 6.0596 | 6.0596 | 8.7931 | 8.7931 | 9.1918 |
| (0.375, 0.25, 0.25) | 5.9224 | 6.0592 | 6.0592 | 9.2397 | 9.2397 | 9.4788 |
| (0.125, 0.25, 0) | 5.9391 | 6.0579 | 6.0579 | 8.6912 | 8.6912 | 9.3088 |
| (0.5, 0, 0) | 6.0184 | 6.0551 | 6.0551 | 9.3445 | 9.3445 | 9.3633 |
| (0.375, 0.25, 0) | 5.9232 | 6.0545 | 6.0545 | 9.2671 | 9.2671 | 9.4428 |
| (0.375, 0.125, −0.25) | 5.9906 | 6.0537 | 6.0537 | 9.2273 | 9.2273 | 9.3193 |
| (0.25, 0.25, −0.25) | 5.9180 | 6.0512 | 6.0512 | 9.0658 | 9.0658 | 9.2864 |
| (0.5, 0.125, 0) | 5.9847 | 6.0495 | 6.0495 | 9.3803 | 9.3803 | 9.3877 |
| (0, 0.25, 0) | 5.9586 | 6.0476 | 6.0476 | 8.5746 | 8.5746 | 9.2803 |
| (0.5, 0, 0.25) | 6.0210 | 6.0463 | 6.0463 | 9.2802 | 9.2802 | 9.4511 |
| (0.5, 0.25, 0) | 5.9370 | 6.0431 | 6.0431 | 9.4113 | 9.4113 | 9.4540 |
| (0.375, 0.25, 0.5) | 5.9304 | 6.0408 | 6.0408 | 9.2725 | 9.2725 | 9.4548 |
| (0.5, 0.125, 0.25) | 5.9889 | 6.0378 | 6.0378 | 9.3141 | 9.3141 | 9.4700 |
| (0.375, 0.375, 0.25) | 5.9353 | 6.0347 | 6.0347 | 9.3499 | 9.3499 | 9.4617 |
| (0.375, 0.25, −0.25) | 5.9332 | 6.0341 | 6.0341 | 9.3216 | 9.3216 | 9.3950 |
| (0.5, 0.375, 0) | 5.9586 | 6.0332 | 6.0332 | 9.4327 | 9.4327 | 9.4639 |
| (0.375, 0.375, 0) | 5.9382 | 6.0325 | 6.0325 | 9.3750 | 9.3750 | 9.4551 |
| (0.5, 0, 0.5) | 6.0287 | 6.0323 | 6.0323 | 9.2543 | 9.2543 | 9.5063 |
| (0.5, 0.25, 0.25) | 5.9460 | 6.0300 | 6.0300 | 9.3738 | 9.3738 | 9.4845 |
| (0.25, 0.375, 0.25) | 5.8892 | 6.0280 | 6.0280 | 9.2187 | 9.2187 | 9.4342 |
| (0.5, 0.375, 0.25) | 5.9668 | 6.0246 | 6.0246 | 9.4122 | 9.4122 | 9.4637 |
| (0.375, 0.375, 0.5) | 5.9453 | 6.0231 | 6.0231 | 9.3576 | 9.3576 | 9.4508 |
| (0.5, 0.125, 0.5) | 5.9964 | 6.0226 | 6.0226 | 9.2885 | 9.2885 | 9.5141 |
| (0.25, 0.375, 0.5) | 5.8937 | 6.0193 | 6.0193 | 9.2621 | 9.2621 | 9.4002 |
| (0.375, 0.375, −0.25) | 5.9502 | 6.0192 | 6.0192 | 9.3885 | 9.3885 | 9.4384 |
| (0.25, 0.375, 0) | 5.8995 | 6.0181 | 6.0181 | 9.2272 | 9.2272 | 9.4265 |
| (0.5, 0.375, 0.5) | 5.9768 | 6.0140 | 6.0140 | 9.3960 | 9.3960 | 9.4600 |
| (0.5, 0.25, 0.5) | 5.9581 | 6.0138 | 6.0138 | 9.3518 | 9.3518 | 9.4991 |
| (0.25, 0.375, −0.25) | 5.9060 | 6.0077 | 6.0077 | 9.2774 | 9.2774 | 9.3849 |
| (0.5, 0.5, 0) | 6.0047 | 6.0047 | 6.0047 | 9.4481 | 9.4481 | 9.4481 |
| (0.5, 0.5, 0.25) | 6.0044 | 6.0044 | 6.0044 | 9.4366 | 9.4366 | 9.4366 |
| (0.5, 0.5, 0.5) | 6.0040 | 6.0040 | 6.0040 | 9.4254 | 9.4254 | 9.4254 |
| (0.125, 0.375, 0.25) | 5.8508 | 6.0012 | 6.0012 | 9.0919 | 9.0919 | 9.3779 |
| (0.125, 0.375, 0.5) | 5.8476 | 5.9989 | 5.9989 | 9.1711 | 9.1711 | 9.2987 |
| (0.375, 0.5, 0) | 5.9923 | 5.9923 | 5.9923 | 9.4334 | 9.4334 | 9.4334 |
| (0.375, 0.5, −0.25) | 5.9916 | 5.9916 | 5.9916 | 9.4280 | 9.4280 | 9.4280 |
| (0.375, 0.5, 0.25) | 5.9912 | 5.9912 | 5.9912 | 9.4206 | 9.4206 | 9.4206 |
| (0.375, 0.5, 0.5) | 5.9905 | 5.9905 | 5.9905 | 9.4155 | 9.4155 | 9.4155 |
| (0.125, 0.375, 0) | 5.8677 | 5.9845 | 5.9845 | 9.0724 | 9.0724 | 9.3910 |
| (0, 0.375, 0.5) | 5.8326 | 5.9834 | 5.9834 | 9.1406 | 9.1406 | 9.2375 |
| (0.125, 0.375, −0.25) | 5.8621 | 5.9830 | 5.9830 | 9.1346 | 9.1346 | 9.3292 |
| (0, 0.375, 0.25) | 5.8408 | 5.9733 | 5.9733 | 9.0550 | 9.0550 | 9.3255 |
| (0.25, 0.5, 0) | 5.9601 | 5.9601 | 5.9601 | 9.3882 | 9.3882 | 9.3882 |
| (0.25, 0.5, 0.25) | 5.9577 | 5.9577 | 5.9577 | 9.3801 | 9.3801 | 9.3801 |
| (0, 0.375, 0) | 5.8628 | 5.9576 | 5.9576 | 9.0074 | 9.0074 | 9.3745 |
| (0.25, 0.5, −0.25) | 5.9570 | 5.9570 | 5.9570 | 9.3893 | 9.3893 | 9.3893 |
| (0.25, 0.5, 0.5) | 5.9548 | 5.9548 | 5.9548 | 9.3812 | 9.3812 | 9.3812 |
| (0.125, 0.5, 0) | 5.9188 | 5.9188 | 5.9188 | 9.3352 | 9.3352 | 9.3352 |
| (0.125, 0.5, 0.25) | 5.9147 | 5.9147 | 5.9147 | 9.3336 | 9.3336 | 9.3336 |
| (0.125, 0.5, −0.25) | 5.9123 | 5.9123 | 5.9123 | 9.3389 | 9.3389 | 9.3389 |
| (0.125, 0.5, 0.5) | 5.9085 | 5.9085 | 5.9085 | 9.3373 | 9.3373 | 9.3373 |
| (0, 0.5, 0) | 5.8950 | 5.8950 | 5.8950 | 9.3125 | 9.3125 | 9.3125 |
| (0, 0.5, 0.25) | 5.8880 | 5.8880 | 5.8880 | 9.3149 | 9.3149 | 9.3149 |
| (0, 0.5, 0.5) | 5.8815 | 5.8815 | 5.8815 | 9.3174 | 9.3174 | 9.3174 |

BoltzTraP2 returned 6.1904 eV for the valence band's top and 8.0260 eV for the conduction band's bottom. Their difference is a gap of 1.836 eV, against 1.179 eV in the run that relaxed the cell, which had rVV10 and other settings, and no Hubbard term. The gap is left as it is, with no hybrid's correction.

A series can swing between its points, so 32 further k-points beside the edges were calculated and kept out of the fit:

| k | V1 calculated | V1 fitted | C1 calculated | C1 fitted |
| --- | --- | --- | --- | --- |
| (0.004, −0.009, −0.011) | 6.1719 | 6.1719 | 8.0274 | 8.0273 |
| (−0.02, −0.007, 0.028) | 6.1717 | 6.1717 | 8.0336 | 8.0333 |
| (−0.012, 0.024, −0.071) | 6.1718 | 6.1718 | 8.0461 | 8.0453 |
| (−0.051, 0.044, 0.057) | 6.1654 | 6.1654 | 8.0883 | 8.0879 |
| (0.004, −0.009, 0.239) | 6.1805 | 6.1805 | 8.1632 | 8.1642 |
| (−0.02, −0.007, 0.278) | 6.1813 | 6.1812 | 8.2146 | 8.2113 |
| (−0.012, 0.024, 0.179) | 6.1751 | 6.1751 | 8.1131 | 8.1156 |
| (−0.051, 0.044, 0.307) | 6.1754 | 6.1754 | 8.2949 | 8.2895 |
| (0.004, −0.009, 0.489) | 6.1903 | 6.1902 | 8.4858 | 8.4870 |
| (−0.02, −0.007, −0.472) | 6.1901 | 6.1901 | 8.4726 | 8.4792 |
| (−0.012, 0.024, 0.429) | 6.1880 | 6.1879 | 8.4239 | 8.4344 |
| (−0.051, 0.044, −0.443) | 6.1849 | 6.1849 | 8.4647 | 8.4765 |
| (0.004, 0.116, −0.011) | 6.1405 | 6.1404 | 8.1671 | 8.1672 |
| (−0.02, 0.119, 0.028) | 6.1390 | 6.1390 | 8.1785 | 8.1784 |
| (−0.012, 0.149, −0.071) | 6.1233 | 6.1235 | 8.2609 | 8.2609 |
| (−0.051, 0.169, 0.057) | 6.1075 | 6.1075 | 8.3417 | 8.3410 |
| (0.004, 0.116, 0.239) | 6.1523 | 6.1523 | 8.2884 | 8.2878 |
| (−0.02, 0.119, 0.278) | 6.1523 | 6.1523 | 8.3404 | 8.3414 |
| (−0.012, 0.149, 0.179) | 6.1288 | 6.1288 | 8.3175 | 8.3174 |
| (−0.051, 0.169, 0.307) | 6.1239 | 6.1227 | 8.5115 | 8.5218 |
| (0.129, −0.009, −0.011) | 6.1612 | 6.1612 | 8.2198 | 8.2198 |
| (0.105, −0.007, 0.028) | 6.1663 | 6.1663 | 8.1587 | 8.1587 |
| (0.113, 0.024, −0.071) | 6.1610 | 6.1610 | 8.1970 | 8.1972 |
| (0.074, 0.044, 0.057) | 6.1662 | 6.1661 | 8.1181 | 8.1177 |
| (0.129, −0.009, 0.239) | 6.1753 | 6.1753 | 8.3223 | 8.3222 |
| (0.105, −0.007, 0.278) | 6.1800 | 6.1801 | 8.3094 | 8.3095 |
| (0.113, 0.024, 0.179) | 6.1728 | 6.1729 | 8.2417 | 8.2408 |
| (0.074, 0.044, 0.307) | 6.1801 | 6.1801 | 8.3062 | 8.3018 |
| (0.129, −0.009, 0.489) | 6.1765 | 6.1765 | 8.5971 | 8.6011 |
| (0.105, −0.007, −0.472) | 6.1796 | 6.1797 | 8.5657 | 8.5632 |
| (0.113, 0.024, 0.429) | 6.1803 | 6.1804 | 8.5096 | 8.5302 |
| (0.074, 0.044, −0.443) | 6.1799 | 6.1799 | 8.5061 | 8.5109 |

Over all the bands, weighted by how near each level is to its edge, the root mean square miss is 0.7 meV. The series doesn't overshoot the calculated edges.

### Valleys and band edges

A valley is a minimum of a band's distance from the gap. Minima with a barrier of under 15 meV between them count as one valley, which is placed at a point of symmetry if it holds one, and its depth is that of its lowest point. These lie within 0.3 eV of their edge. Copies are those that symmetry makes, less any that are joined in that way, and more copies or bands hold more carriers at the same energy. Each band here holds one electron to a cell, since the two spins are counted apart.

| Carriers | k | Depth (eV) | Copies | Bands |
| --- | --- | --- | --- | --- |
| holes | (0, 0, 0.5) | 0.000 | 1 | 2 |
| holes | (0, 0, 0.5) | 0.064 | 1 | 2 |
| holes | (0.5, 0.5, 0) | 0.186 | 1 | 2 |
| holes | (0, 0, 0.5) | 0.279 | 1 | 2 |
| electrons | (0, 0, 0) | 0.000 | 1 | 2 |

The highest valence band is 0.31 eV wide among the calculated points, and the lowest conduction band 1.42 eV.

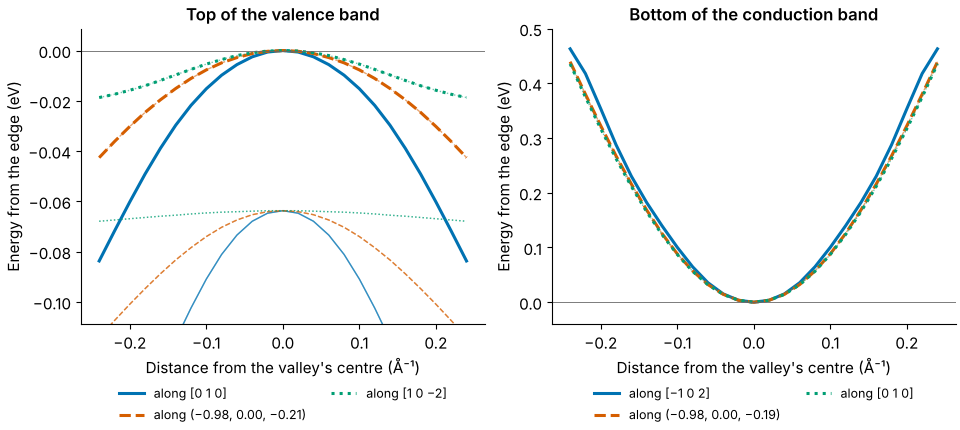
The interpolated bands of GdMnSbO5 (F2) near each edge, in r²SCAN+U, along the three principal axes of that side's conductivity. Thick lines are the band at the edge, and thin ones any of the next three that come into view. The two panels have their own scales.

The band at the holes' edge, in eV from that edge, through k = (0, 0, 0.5):

| Distance (Å⁻¹) | Along [0 1 0] | Along (−0.98, 0.00, −0.21) | Along [1 0 −2] |
| --- | --- | --- | --- |
| −0.24 | −0.0837 | −0.0426 | −0.0187 |
| −0.22 | −0.0718 | −0.0362 | −0.0174 |
| −0.20 | −0.0602 | −0.0302 | −0.0158 |
| −0.18 | −0.0491 | −0.0246 | −0.0140 |
| −0.16 | −0.0389 | −0.0196 | −0.0119 |
| −0.14 | −0.0297 | −0.0151 | −0.0097 |
| −0.12 | −0.0218 | −0.0111 | −0.0075 |
| −0.10 | −0.0152 | −0.0077 | −0.0054 |
| −0.08 | −0.0098 | −0.0049 | −0.0036 |
| −0.06 | −0.0056 | −0.0028 | −0.0020 |
| −0.04 | −0.0025 | −0.0012 | −0.0009 |
| −0.02 | −0.0006 | −0.0003 | −0.0002 |
| 0.00 | 0.0000 | 0.0000 | 0.0000 |
| 0.02 | −0.0006 | −0.0003 | −0.0002 |
| 0.04 | −0.0025 | −0.0012 | −0.0009 |
| 0.06 | −0.0056 | −0.0028 | −0.0020 |
| 0.08 | −0.0098 | −0.0049 | −0.0036 |
| 0.10 | −0.0152 | −0.0077 | −0.0054 |
| 0.12 | −0.0218 | −0.0111 | −0.0075 |
| 0.14 | −0.0297 | −0.0151 | −0.0097 |
| 0.16 | −0.0389 | −0.0196 | −0.0119 |
| 0.18 | −0.0491 | −0.0246 | −0.0140 |
| 0.20 | −0.0602 | −0.0302 | −0.0158 |
| 0.22 | −0.0718 | −0.0362 | −0.0174 |
| 0.24 | −0.0837 | −0.0426 | −0.0187 |

Its rise is its mean move away from the gap at ±0.04 Å⁻¹, and a parabola has m/mₑ = 3.81 eV Å² × k² over that rise. These masses are the fitted series' at this one point, and the next section's average over all the warm carriers.

| Along | Rise (meV) | Mass (mₑ) |
| --- | --- | --- |
| [0 1 0] | 2.50 | 2.4 |
| (−0.98, 0.00, −0.21) | 1.20 | 5.1 |
| [1 0 −2] | 0.90 | 6.8 |

The band at the electrons' edge, in eV from that edge, through k = (0, 0, 0):

| Distance (Å⁻¹) | Along [−1 0 2] | Along (−0.98, 0.00, −0.19) | Along [0 1 0] |
| --- | --- | --- | --- |
| −0.24 | 0.4631 | 0.4395 | 0.4355 |
| −0.22 | 0.4179 | 0.3801 | 0.3749 |
| −0.20 | 0.3536 | 0.3225 | 0.3170 |
| −0.18 | 0.2877 | 0.2675 | 0.2624 |
| −0.16 | 0.2303 | 0.2160 | 0.2117 |
| −0.14 | 0.1822 | 0.1685 | 0.1653 |
| −0.12 | 0.1398 | 0.1257 | 0.1237 |
| −0.10 | 0.1004 | 0.0884 | 0.0873 |
| −0.08 | 0.0648 | 0.0572 | 0.0565 |
| −0.06 | 0.0357 | 0.0323 | 0.0320 |
| −0.04 | 0.0152 | 0.0144 | 0.0143 |
| −0.02 | 0.0036 | 0.0036 | 0.0036 |
| 0.00 | 0.0000 | 0.0000 | 0.0000 |
| 0.02 | 0.0036 | 0.0036 | 0.0036 |
| 0.04 | 0.0152 | 0.0144 | 0.0143 |
| 0.06 | 0.0357 | 0.0323 | 0.0320 |
| 0.08 | 0.0648 | 0.0572 | 0.0565 |
| 0.10 | 0.1004 | 0.0884 | 0.0873 |
| 0.12 | 0.1398 | 0.1257 | 0.1237 |
| 0.14 | 0.1822 | 0.1685 | 0.1653 |
| 0.16 | 0.2303 | 0.2160 | 0.2117 |
| 0.18 | 0.2877 | 0.2675 | 0.2624 |
| 0.20 | 0.3536 | 0.3225 | 0.3170 |
| 0.22 | 0.4179 | 0.3801 | 0.3749 |
| 0.24 | 0.4631 | 0.4395 | 0.4355 |

Its rises and masses are found in the same way.

| Along | Rise (meV) | Mass (mₑ) |
| --- | --- | --- |
| [−1 0 2] | 15.20 | 0.40 |
| (−0.98, 0.00, −0.19) | 14.40 | 0.42 |
| [0 1 0] | 14.30 | 0.43 |

### Effective masses

The mass that counts for conduction averages over every valley and band that the carriers occupy. With one time τ between collisions, σ = ne²τ/m, so the calculated σ/τ and n give the tensor 1/m without any knowledge of τ.

For holes at 300 K, BoltzTraP2 returned these densities and conductivities, with σ/τ in 10¹⁶ S/(m s):

| Fermi level into the band (eV) | Holes per cm³ | xx | xy | xz | yy | yz | zz |
| --- | --- | --- | --- | --- | --- | --- | --- |
| −0.260 | 1.22×10¹⁶ | 0.0046 | 0.0000 | 0.0007 | 0.0129 | 0.0000 | 0.0016 |
| −0.240 | 2.65×10¹⁶ | 0.0100 | 0.0000 | 0.0014 | 0.0280 | 0.0000 | 0.0035 |
| −0.220 | 5.73×10¹⁶ | 0.0216 | 0.0000 | 0.0031 | 0.0606 | 0.0000 | 0.0077 |
| −0.200 | 1.24×10¹⁷ | 0.0468 | 0.0000 | 0.0067 | 0.1313 | 0.0000 | 0.0166 |
| −0.180 | 2.69×10¹⁷ | 0.1015 | 0.0000 | 0.0145 | 0.2846 | 0.0000 | 0.0360 |
| −0.160 | 5.84×10¹⁷ | 0.2199 | 0.0000 | 0.0314 | 0.6167 | 0.0000 | 0.0780 |
| −0.140 | 1.26×10¹⁸ | 0.4762 | 0.0000 | 0.0680 | 1.3355 | 0.0000 | 0.1688 |
| −0.120 | 2.74×10¹⁸ | 1.0302 | 0.0000 | 0.1469 | 2.8892 | 0.0000 | 0.3649 |
| −0.100 | 5.91×10¹⁸ | 2.2234 | 0.0000 | 0.3163 | 6.2363 | 0.0000 | 0.7859 |
| −0.080 | 1.27×10¹⁹ | 4.7750 | 0.0000 | 0.6760 | 13.3956 | 0.0000 | 1.6801 |
| −0.060 | 2.70×10¹⁹ | 10.1496 | 0.0000 | 1.4219 | 28.4844 | 0.0000 | 3.5378 |
| −0.040 | 5.66×10¹⁹ | 21.1332 | 0.0000 | 2.8996 | 59.3556 | 0.0000 | 7.2293 |

Between those rows, the 1.0×10¹⁷ holes per cm³ of a net doping of 10¹⁷ have this σ/τ, in the same unit:

```
    0.037681     0.000000     0.005384
    0.000000     0.105668     0.000000
    0.005384     0.000000     0.013370
```

Dividing by ne²/mₑ = 0.2818, also in that unit, gives 1/m in 1/mₑ:

```
    0.13372     0.00000     0.01911
    0.00000     0.37498     0.00000
    0.01911     0.00000     0.04744
```

Its principal masses are 2.7 along [0 1 0], 7.3 along (0.98, 0.00, 0.21) and 23 along [−1 0 2]. The conductivity mass of grains side by side is their harmonic mean, 5.39 mₑ. The Fermi level lies 0.206 eV from the edge, inside the gap, where one parabolic band of free electrons would hold 8.82×10¹⁵ per cm³. The density-of-states mass is therefore (1.00×10¹⁷/8.82×10¹⁵)^(2/3) = 5.05 mₑ.

With four different tenths of the k-points left out of the fit, though never the two at the edges, the conductivity mass is 5.394, 5.399, 5.398 and 5.393. Its largest change, 0.0049 mₑ, is taken as the error from the sampling.

For electrons at 300 K, BoltzTraP2 returned these densities and conductivities, with σ/τ in 10¹⁶ S/(m s):

| Fermi level into the band (eV) | Electrons per cm³ | xx | xy | xz | yy | yz | zz |
| --- | --- | --- | --- | --- | --- | --- | --- |
| −0.166 | 1.12×10¹⁶ | 0.0726 | 0.0000 | −0.0017 | 0.0709 | 0.0000 | 0.0808 |
| −0.146 | 2.42×10¹⁶ | 0.1572 | 0.0000 | −0.0037 | 0.1536 | 0.0000 | 0.1751 |
| −0.126 | 5.23×10¹⁶ | 0.3403 | 0.0000 | −0.0079 | 0.3324 | 0.0000 | 0.3789 |
| −0.106 | 1.13×10¹⁷ | 0.7353 | 0.0000 | −0.0171 | 0.7182 | 0.0000 | 0.8187 |
| −0.086 | 2.43×10¹⁷ | 1.5827 | 0.0000 | −0.0369 | 1.5460 | 0.0000 | 1.7626 |
| −0.066 | 5.20×10¹⁷ | 3.3805 | 0.0000 | −0.0787 | 3.3019 | 0.0000 | 3.7656 |
| −0.046 | 1.09×10¹⁸ | 7.1068 | 0.0000 | −0.1655 | 6.9412 | 0.0000 | 7.9208 |
| −0.026 | 2.24×10¹⁸ | 14.4994 | 0.0000 | −0.3375 | 14.1599 | 0.0000 | 16.1760 |
| −0.006 | 4.35×10¹⁸ | 28.1219 | 0.0000 | −0.6555 | 27.4576 | 0.0000 | 31.4205 |
| +0.014 | 7.88×10¹⁸ | 50.7464 | 0.0000 | −1.1905 | 49.5318 | 0.0000 | 56.7883 |
| +0.034 | 1.32×10¹⁹ | 84.1683 | 0.0000 | −2.0043 | 82.1160 | 0.0000 | 94.2421 |
| +0.054 | 2.03×10¹⁹ | 128.5970 | 0.0000 | −3.1385 | 125.3780 | 0.0000 | 143.7210 |
| +0.074 | 2.92×10¹⁹ | 183.1540 | 0.0000 | −4.6166 | 178.4140 | 0.0000 | 203.6450 |
| +0.094 | 3.98×10¹⁹ | 246.6880 | 0.0000 | −6.4513 | 240.0700 | 0.0000 | 272.0080 |
| +0.114 | 5.21×10¹⁹ | 318.2000 | 0.0000 | −8.6592 | 309.3630 | 0.0000 | 347.2050 |
| +0.134 | 6.59×10¹⁹ | 396.9370 | 0.0000 | −11.2624 | 385.5620 | 0.0000 | 428.3950 |

Between those rows, the 1.0×10¹⁷ electrons per cm³ of a net doping of 10¹⁷ have this σ/τ, in the same unit:

```
    0.6501     0.0000    -0.0152
    0.0000     0.6351     0.0000
   -0.0152     0.0000     0.7239
```

Dividing by ne²/mₑ = 0.2818, also in that unit, gives 1/m in 1/mₑ:

```
    2.307     0.000    -0.054
    0.000     2.254     0.000
   -0.054     0.000     2.569
```

Its principal masses are 0.39 along [−1 0 2], 0.44 along (0.98, 0.00, 0.19) and 0.44 along [0 1 0]. The conductivity mass of grains side by side is their harmonic mean, 0.421 mₑ. The Fermi level lies 0.109 eV from the edge, inside the gap, where one parabolic band of free electrons would hold 3.71×10¹⁷ per cm³. The density-of-states mass is therefore (1.00×10¹⁷/3.71×10¹⁷)^(2/3) = 0.417 mₑ.

With four different tenths of the k-points left out of the fit, though never the two at the edges, the conductivity mass is 0.4221, 0.4209, 0.4214 and 0.4216. Its largest change, 0.0014 mₑ, is taken as the error from the sampling. BoltzTraP2's four fits and sums, for both carriers, took 16 s on 4 CPUs (AMD EPYC).

Hotter carriers reach further from the edge, where a band is no longer a parabola and other valleys begin:

| Carriers | T (K) | Lightest | Middle | Heaviest | Conductivity mass | Density-of-states mass |
| --- | --- | --- | --- | --- | --- | --- |
| holes | 300 | 2.67 | 7.26 | 23.0 | 5.39 | 5.05 |
| holes | 600 | 3.42 | 10.9 | over 30 | 7.36 | 5.37 |
| holes | 900 | 4.35 | 15.8 | over 30 | 9.68 | 5.50 |
| electrons | 300 | 0.388 | 0.435 | 0.444 | 0.421 | 0.417 |
| electrons | 600 | 0.412 | 0.460 | 0.469 | 0.446 | 0.426 |
| electrons | 900 | 0.440 | 0.485 | 0.495 | 0.473 | 0.438 |

### The undoped crystal

A band holds carriers as N = 2(m kT/2πħ²)^(3/2) levels at its edge would, with m the density-of-states mass above. Heat then excites nᵢ = √(N_c N_v) exp(−E_g/2kT) of each kind. The gap is 1.836 eV, as these bands have it, and is kept at its value for atoms at rest.

| T (K) | N_c (per cm³) | N_v (per cm³) | E_g/2kT | nᵢ (per cm³) | Fermi level above the valence top (eV) |
| --- | --- | --- | --- | --- | --- |
| 300 | 6.77×10¹⁸ | 2.85×10²⁰ | 35.50 | 16700 | 0.966 |
| 600 | 1.97×10¹⁹ | 8.84×10²⁰ | 17.75 | 2.58×10¹² | 1.016 |
| 900 | 3.78×10¹⁹ | 1.68×10²¹ | 11.83 | 1.83×10¹⁵ | 1.065 |

### The Hall effect

With one kind of carrier alone, a Hall measurement gives n/r in place of the carriers' density n. With one time between collisions, the factor r is 1 for a single parabolic band, and departs from it where bands are warped or where light and heavy carriers conduct together. The sums were taken on a mesh of 99×99×45. For each carrier, S is the sum of v²(−∂f/∂E) along an axis, in 1/mₑ, and A is that of the slopes times the band's curvature in the plane of two axes, in 1/mₑ². For a field along axis 3, r₃ = A₁₂/(S₁S₂), and likewise for the others. None is given where the carriers would have to move along an axis with a mass over 3, since they would hop. A time that changes with energy would raise r. The fit and these sums took 14 s on 16 CPUs (AMD EPYC).

For electrons, axes 1, 2 and 3 lie along [−1 0 2], (−0.98, 0.00, −0.19) and [0 1 0].

| T (K) | Per cm³ | S₁ | S₂ | S₃ | A₂₃ | A₁₃ | A₁₂ | r₁ | r₂ | r₃ |
| --- | --- | --- | --- | --- | --- | --- | --- | --- | --- | --- |
| 300 | 10¹⁷ | 2.579 | 2.297 | 2.253 | 5.180 | 5.817 | 5.930 | 1.00 | 1.00 | 1.00 |
| 300 | 10¹⁹ | 2.561 | 2.268 | 2.223 | 5.047 | 5.702 | 5.817 | 1.00 | 1.00 | 1.00 |
| 300 | 10²⁰ | 2.222 | 2.056 | 2.013 | 4.144 | 4.482 | 4.575 | 1.00 | 1.00 | 1.00 |
| 600 | 10¹⁷ | 2.425 | 2.176 | 2.132 | 4.659 | 5.198 | 5.305 | 1.00 | 1.01 | 1.01 |
| 600 | 10¹⁹ | 2.398 | 2.156 | 2.111 | 4.572 | 5.091 | 5.197 | 1.00 | 1.01 | 1.01 |
| 600 | 10²⁰ | 2.196 | 2.006 | 1.963 | 3.956 | 4.333 | 4.426 | 1.00 | 1.01 | 1.01 |
| 900 | 10¹⁷ | 2.269 | 2.061 | 2.018 | 4.204 | 4.643 | 4.742 | 1.01 | 1.01 | 1.01 |
| 900 | 10¹⁹ | 2.248 | 2.046 | 2.004 | 4.143 | 4.569 | 4.666 | 1.01 | 1.01 | 1.01 |
| 900 | 10²⁰ | 2.091 | 1.929 | 1.888 | 3.685 | 4.017 | 4.107 | 1.01 | 1.02 | 1.02 |

### Limits

A mass's error bar is its largest change when a tenth of the k-points is left out of the fit. That covers the sampling alone, and not the functional or the model. Spin–orbit coupling is left out, though it's strong in the open f shell of Gd. So the moments are of spin alone, and wherever f states carry the current these values may be off by far more than their error bars. Any open shell's filling is the one in which the run settled, and wasn't compared with others. No Boltzmann mobility is given. Moments that heat has disordered would scatter the carriers and change their bands, which this calculation leaves out. Whether the crystal can be doped is a question for its defects.

## Thermoelectric transport in GdMnSbO5 (F2)

The bands are VASP's, in r²SCAN, with a Hubbard U where the polymorph has one.

The values are those of state F2-1, which stands for the polymorph. The bands, and any rates of scattering, are those of the calculation of the carriers.

### From the bands alone

The Seebeck coefficient S is the mean entropy that a carrier takes with it, over its charge. It depends on how the time between collisions changes with energy, and not on its size, so with few carriers, all of one kind, the bands nearly settle it. Rigid bands are filled to each doping. Two simple models show how much it hangs on the scattering: one time for all carriers, and a rate in proportion to the density of states, as sound waves give. σ/τ is the conductivity for each second of that one time. A mean S is tr(σS)/tr σ, in which each direction counts by its conductivity, so off-diagonal terms can put it outside the three entries shown. The second model's rate can turn the sign of S, which is that model's doing and no prediction. Where heat excites about as many carriers as the doping gives, electrons and holes cancel in S, which then hangs on the gap and on the ratio of their times.

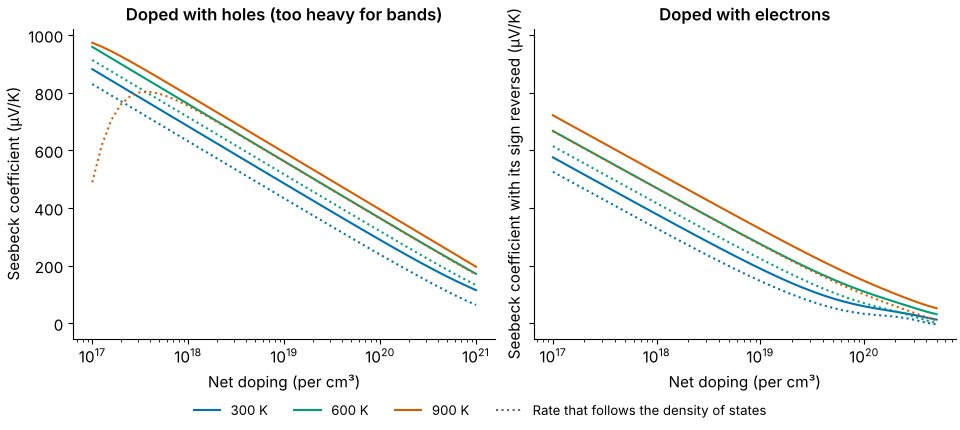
The Seebeck coefficient of GdMnSbO5 (F2) from its bands alone, for grains side by side. Solid lines give every carrier the same time between collisions, and dotted ones a rate of scattering in proportion to the density of states. Where the carriers are too heavy for bands, the values are only formal.

With holes, which are too heavy for band transport, so that these are formal values, BoltzTraP2's sums give the following, with S in μV/K:

| T (K) | Net doping per cm³ | Fermi level into the band (eV) | S xx | S yy | S zz | Mean S | Mean S in the second model | σ/τ (S/(m s)) |
| --- | --- | --- | --- | --- | --- | --- | --- | --- |
| 300 | 10¹⁷ | −0.206 | +883 | +888 | +839 | +882 | +830 | 5.22×10¹⁴ |
| 300 | 3×10¹⁷ | −0.177 | +789 | +793 | +744 | +787 | +735 | 1.57×10¹⁵ |
| 300 | 10¹⁸ | −0.146 | +685 | +689 | +641 | +683 | +632 | 5.22×10¹⁵ |
| 300 | 3×10¹⁸ | −0.118 | +590 | +595 | +546 | +589 | +537 | 1.57×10¹⁶ |
| 300 | 10¹⁹ | −0.086 | +487 | +491 | +443 | +485 | +434 | 5.21×10¹⁶ |
| 300 | 3×10¹⁹ | −0.057 | +392 | +397 | +349 | +391 | +340 | 1.56×10¹⁷ |
| 300 | 10²⁰ | −0.024 | +290 | +295 | +249 | +289 | +239 | 5.12×10¹⁷ |
| 300 | 3×10²⁰ | +0.011 | +198 | +206 | +165 | +200 | +150 | 1.48×10¹⁸ |
| 300 | 10²¹ | +0.061 | +102 | +122 | +91 | +115 | +64 | 4.38×10¹⁸ |
| 600 | 10¹⁷ | −0.470 | +940 | +968 | +928 | +959 | +914 | 3.83×10¹⁴ |
| 600 | 3×10¹⁷ | −0.413 | +846 | +873 | +833 | +864 | +819 | 1.15×10¹⁵ |
| 600 | 10¹⁸ | −0.351 | +742 | +769 | +730 | +761 | +715 | 3.83×10¹⁵ |
| 600 | 3×10¹⁸ | −0.294 | +647 | +675 | +635 | +666 | +621 | 1.15×10¹⁶ |
| 600 | 10¹⁹ | −0.232 | +543 | +571 | +531 | +562 | +517 | 3.82×10¹⁶ |
| 600 | 3×10¹⁹ | −0.174 | +449 | +477 | +437 | +468 | +423 | 1.14×10¹⁷ |
| 600 | 10²⁰ | −0.111 | +345 | +373 | +334 | +365 | +320 | 3.78×10¹⁷ |
| 600 | 3×10²⁰ | −0.050 | +250 | +280 | +242 | +271 | +227 | 1.10×10¹⁸ |
| 600 | 10²¹ | +0.024 | +146 | +181 | +147 | +172 | +132 | 3.37×10¹⁸ |
| 900 | 10¹⁷ | −0.755 | +941 | +989 | +885 | +974 | +489 | 2.93×10¹⁴ |
| 900 | 3×10¹⁷ | −0.669 | +871 | +900 | +882 | +894 | +800 | 8.74×10¹⁴ |
| 900 | 10¹⁸ | −0.576 | +770 | +797 | +789 | +791 | +754 | 2.91×10¹⁵ |
| 900 | 3×10¹⁸ | −0.491 | +676 | +703 | +695 | +697 | +665 | 8.73×10¹⁵ |
| 900 | 10¹⁹ | −0.397 | +572 | +599 | +591 | +593 | +562 | 2.91×10¹⁶ |
| 900 | 3×10¹⁹ | −0.312 | +477 | +504 | +497 | +499 | +467 | 8.71×10¹⁶ |
| 900 | 10²⁰ | −0.217 | +373 | +400 | +394 | +395 | +364 | 2.88×10¹⁷ |
| 900 | 3×10²⁰ | −0.129 | +278 | +306 | +301 | +300 | +270 | 8.47×10¹⁷ |
| 900 | 10²¹ | −0.025 | +173 | +201 | +205 | +196 | +170 | 2.63×10¹⁸ |

With four different tenths of the k-points left out of the fit, the mean S at 300 K and 10¹⁹ holes per cm³ is +484.8, +485.3, +485.3 and +485.3.

With electrons, BoltzTraP2's sums give the following, with S in μV/K:

| T (K) | Net doping per cm³ | Fermi level into the band (eV) | S xx | S yy | S zz | Mean S | Mean S in the second model | σ/τ (S/(m s)) |
| --- | --- | --- | --- | --- | --- | --- | --- | --- |
| 300 | 10¹⁷ | −0.109 | −576 | −575 | −576 | −576 | −526 | 6.70×10¹⁵ |
| 300 | 3×10¹⁷ | −0.080 | −481 | −481 | −482 | −481 | −432 | 2.01×10¹⁶ |
| 300 | 10¹⁸ | −0.048 | −378 | −378 | −379 | −378 | −329 | 6.69×10¹⁶ |
| 300 | 3×10¹⁸ | −0.017 | −286 | −286 | −286 | −286 | −239 | 2.00×10¹⁷ |
| 300 | 10¹⁹ | +0.023 | −190 | −190 | −189 | −190 | −147 | 6.62×10¹⁷ |
| 300 | 3×10¹⁹ | +0.076 | −115 | −115 | −112 | −114 | −77 | 1.93×10¹⁸ |
| 300 | 10²⁰ | +0.177 | −59 | −59 | −59 | −59 | −33 | 5.91×10¹⁸ |
| 300 | 3×10²⁰ | +0.349 | −29 | −29 | −29 | −29 | −13 | 1.62×10¹⁹ |
| 600 | 10¹⁷ | −0.273 | −668 | −668 | −666 | −667 | −615 | 6.32×10¹⁵ |
| 600 | 3×10¹⁷ | −0.216 | −574 | −573 | −572 | −573 | −520 | 1.90×10¹⁶ |
| 600 | 10¹⁸ | −0.153 | −470 | −470 | −468 | −469 | −417 | 6.32×10¹⁶ |
| 600 | 3×10¹⁸ | −0.095 | −377 | −376 | −374 | −376 | −323 | 1.89×10¹⁷ |
| 600 | 10¹⁹ | −0.026 | −276 | −276 | −274 | −275 | −224 | 6.26×10¹⁷ |
| 600 | 3×10¹⁹ | +0.048 | −190 | −190 | −187 | −189 | −141 | 1.84×10¹⁸ |
| 600 | 10²⁰ | +0.163 | −110 | −110 | −110 | −110 | −70 | 5.79×10¹⁸ |
| 600 | 3×10²⁰ | +0.340 | −58 | −58 | −47 | −54 | −24 | 1.55×10¹⁹ |
| 900 | 10¹⁷ | −0.460 | −724 | −723 | −719 | −722 | −667 | 5.97×10¹⁵ |
| 900 | 3×10¹⁷ | −0.375 | −629 | −629 | −624 | −627 | −572 | 1.79×10¹⁶ |
| 900 | 10¹⁸ | −0.281 | −525 | −525 | −521 | −524 | −469 | 5.96×10¹⁶ |
| 900 | 3×10¹⁸ | −0.194 | −431 | −431 | −426 | −429 | −375 | 1.78×10¹⁷ |
| 900 | 10¹⁹ | −0.096 | −329 | −329 | −324 | −327 | −273 | 5.92×10¹⁷ |
| 900 | 3×10¹⁹ | +0.002 | −239 | −239 | −234 | −237 | −185 | 1.75×10¹⁸ |
| 900 | 10²⁰ | +0.138 | −150 | −150 | −143 | −148 | −100 | 5.55×10¹⁸ |
| 900 | 3×10²⁰ | +0.326 | −85 | −84 | −65 | −78 | −37 | 1.47×10¹⁹ |

With four different tenths of the k-points left out of the fit, the mean S at 300 K and 10¹⁹ electrons per cm³ is −189.7, −189.6, −189.5 and −189.9.

### Limits

The error bar on a Seebeck coefficient from the bands alone is its largest change when a tenth of the k-points is left out of the fit. That covers the sampling alone, and not the functional or the model. U − J is 1.8 eV on Mn d, as fixed by matching HSE06's moment in this compound; 4.7 eV on Gd f, as fixed by linear response in this compound. The moments were started opposed, as in the lowest of the calculated orders, and the cell ended with 0.0 μB. That state is kept at every temperature. Spin–orbit coupling is left out, though it's strong in the open f shell of Gd. So the moments are of spin alone, and wherever f states carry the current these values may be off by far more than their error bars. Any open shell's filling is the one in which the run settled, and wasn't compared with others. No power factor is given. Moments that heat has disordered would scatter the carriers and change their bands, which this calculation leaves out. The holes are so heavy that they may hop, and the Seebeck coefficient of a band then doesn't apply. The bands are taken as rigid, and as they are at 0 K. Whether the crystal can be doped so far, or survives these temperatures, isn't decided here.
